# Simulated properties of Ca2GaBr3O10, polymorph S15 (part 2 of 2)

The nominal charges in Ca2GaBr3O10 are Ca +2, Ga +1, Br +5 and O -2. A structure search gave the polymorphs and their orderings their names. “The learned potential” is the interatomic potential of that search. PET-MAD and PET-OMat are open learned potentials, and are named wherever they're used. Our DFT code, like VASP, is a plane-wave DFT code. These logs supplement a report on the compound, whose other calculations supply the inputs that aren't derived here.

S15, an ordered state, as partly relaxed in r²SCAN+rVV10 with no U, in fractional coordinates:
P1; a 8.402, b 11.037, c 14.838, α 91.2, β 94.7, γ 109.2
Ca 0.391 0.070 0.421
Ca 0.063 0.263 0.432
Ca 0.428 0.487 0.634
Ca 0.723 0.428 0.432
Ca 0.391 0.569 0.421
Ca 0.063 0.764 0.432
Ca 0.428 0.987 0.635
Ca 0.722 0.928 0.433
Ga 0.791 0.162 0.572
Ga 0.043 0.475 0.572
Ga 0.791 0.662 0.571
Ga 0.043 0.975 0.572
Br 0.125 0.492 0.729
Br 0.376 0.321 0.337
Br 0.713 0.169 0.331
Br 0.037 0.001 0.332
Br 0.767 0.149 0.729
Br 0.420 0.240 0.583
Br 0.124 0.990 0.729
Br 0.377 0.821 0.337
Br 0.713 0.669 0.331
Br 0.037 0.500 0.332
Br 0.766 0.649 0.728
Br 0.421 0.741 0.582
O 0.438 0.323 0.014
O 0.957 0.289 0.122
O 0.464 0.377 0.795
O 0.138 0.250 0.874
O 0.901 0.493 0.953
O 0.441 0.078 0.129
O 0.552 0.095 0.932
O 0.673 0.400 0.180
O 0.044 0.289 0.914
O 0.577 0.347 0.832
O 0.327 0.295 0.064
O 0.036 0.245 0.176
O 0.750 0.485 0.135
O 0.674 0.172 0.974
O 0.026 0.037 0.005
O 0.324 0.050 0.176
O 0.954 0.097 0.528
O 0.218 0.446 0.520
O 0.866 0.325 0.529
O 0.598 0.041 0.520
O 0.438 0.819 0.014
O 0.970 0.801 0.126
O 0.463 0.873 0.794
O 0.139 0.755 0.877
O 0.902 0.996 0.951
O 0.435 0.576 0.128
O 0.570 0.598 0.934
O 0.675 0.901 0.179
O 0.034 0.783 0.916
O 0.578 0.846 0.833
O 0.327 0.797 0.065
O 0.035 0.743 0.176
O 0.751 0.985 0.133
O 0.683 0.674 0.983
O 0.025 0.537 0.007
O 0.323 0.549 0.177
O 0.954 0.597 0.528
O 0.218 0.945 0.520
O 0.866 0.825 0.528
O 0.598 0.540 0.520
Ca has 2 or 3 O at 2.26–2.52 Å; Ga has 3 O at 1.83–1.88 Å; O–O contacts of 1.21 Å.
By those neighbours, the Ca polyhedra share corners and edges with one another and form sheets; the Ga polyhedra share corners with one another and form chains; no two Br share an anion. All the bonds between cations and anions together form isolated groups and sheets.

A calculation below may use another cell or other axes, or relax the structure again.

## Core-level photoemission of Ca2GaBr3O10, polymorph S15

A core electron's binding energy is the cost of taking it out, and has two parts. The first is the depth of its level in the ground state, which follows the electrostatic potential at the atom. The second is the energy that the other electrons gain as they screen the hole. The second's change between crystals can outweigh the first's, so both are calculated. What the hole adds to the depth is E(hole) − E(ground) + the level in that supercell + the images' correction, or in a metal less the Fermi level in place of that correction. Softer PAW files move the zero of all levels, so a supercell's level differs from that in the crystal's own cell.

The depths come from the crystal's own cell, in r²SCAN at a cutoff of 500 eV, on the structure that r²SCAN+rVV10 relaxed. They are repeated in LAK, a meta-GGA of another design, for an error bar. A level includes exchange and correlation, and feels the potential over its own shell, so its shifts differ from shell to shell, and from those of the electrostatic potential at the core. The holes are made one at a time in supercells, in the same functional at 450 eV with the atoms held, and with softer PAW files for the atoms that only screen. They are made on sites that are picked to differ in depth and in neighbours, and each other site takes the screening of the one that is most like it in both.

Every energy with a hole holds a constant of that atom's PAW file, so the sums below aren't binding energies, and only their differences between crystals or sites have meaning. Each crystal's energies are counted from its own valence top, or from its Fermi level if it has no gap. A spectrometer counts from the Fermi level, whose place in a gap depends on the sample, so a measurement would shift all of one insulator's lines together, and their spacings are the safer test. Spin–orbit partners, multiplets and satellites aren't calculated.

Polymorph S15 has the space group P1 and 64 atoms in its cell.

Spins in S15 are parallel (ferromagnetic), as relaxed, which need not be the lowest order; in O2 are parallel (ferromagnetic), as relaxed, which need not be the lowest order. No phase here has a Hubbard U.

For reference, O2, CaGaBrO2 and CaBr2 are relaxed in the same way and put through the same calculation. They made up the lowest mixture of competing phases at 0 K in the learned potential of the structure search. DFT may favour another mixture, so a sample that split could hold other phases, with other spectra.

### Ca2GaBr3O10, polymorph S15

Within 0.02 Å its space group is P1, and its cell of 64 atoms has these vectors in Å, which fix x, y and z: a₁ = (8.4020, 0.0015, 0.0184); a₂ = (-3.6340, 10.4213, -0.0341); a₃ = (-1.2390, -0.7224, 14.7681). Each atom's number in VASP's tables for this cell (a supercell has its own), its site and its fractional coordinates are:

(This output is printed above, under “Field gradients and hyperfine fields at the nuclei of Ca2GaBr3O10, polymorph S15”.)

(This table is printed above, under “Field gradients and hyperfine fields at the nuclei of Ca2GaBr3O10, polymorph S15”.)

The ground state in r²SCAN, on a 3×3×2 mesh, where the highest filled level is at -0.4112 and the lowest empty one at 1.6495 eV. Its core levels, by atom, are:

```
       N       E                     dE             d eps       ncg     rms          rms(c)
DAV:  27    -0.615816202137E+03   -0.11682E-04   -0.74354E-06  8985   0.149E-02
   1 F= -.61581620E+03 E0= -.61581620E+03  d E =-.378867E-18  mag=    32.0000

the core state eigenenergies are
   1-  1s   -521.2369
   2-  1s   -521.0041
   3-  1s   -521.9694
   4-  1s   -521.1777
   5-  1s   -521.1591
   6-  1s   -521.1993
   7-  1s   -521.3000
   8-  1s   -521.0653
   9-  1s   -521.1718
  10-  1s   -522.0467
  11-  1s   -521.2533
  12-  1s   -521.0212
  13-  1s   -521.0554
  14-  1s   -521.3166
  15-  1s   -521.1577
  16-  1s   -521.1998
  17-  1s   -517.5817
  18-  1s   -516.6542
  19-  1s   -517.5895
  20-  1s   -516.6473
  21-  1s   -521.2348
  22-  1s   -520.9966
  23-  1s   -521.9582
  24-  1s   -521.1769
  25-  1s   -521.1558
  26-  1s   -521.2120
  27-  1s   -521.2955
  28-  1s   -521.0662
  29-  1s   -521.1706
  30-  1s   -522.0346
  31-  1s   -521.2515
  32-  1s   -521.0110
  33-  1s   -521.0545
  34-  1s   -521.3123
  35-  1s   -521.1592
  36-  1s   -521.2136
  37-  1s   -517.5820
  38-  1s   -516.6519
  39-  1s   -517.5832
  40-  1s   -516.6486
  41-  1s  -3981.7588  2s   -418.4570  2p   -339.2041
  42-  1s  -3981.9009  2s   -418.6021  2p   -339.3490
  43-  1s  -3981.6784  2s   -418.3752  2p   -339.1222
  44-  1s  -3981.8928  2s   -418.5940  2p   -339.3410
  45-  1s  -3981.7678  2s   -418.4659  2p   -339.2130
  46-  1s  -3981.9018  2s   -418.6029  2p   -339.3498
  47-  1s  -3981.6869  2s   -418.3833  2p   -339.1304
  48-  1s  -3981.8896  2s   -418.5908  2p   -339.3377
  49-  1s -10289.1017  2s  -1277.5822  2p  -1115.3740  3s   -151.0388  3p   -100.9956
  50-  1s -10289.1052  2s  -1277.5848  2p  -1115.3766  3s   -151.0403  3p   -100.9971
  51-  1s -10289.1007  2s  -1277.5813  2p  -1115.3730  3s   -151.0376  3p   -100.9944
  52-  1s -10289.1034  2s  -1277.5829  2p  -1115.3748  3s   -151.0385  3p   -100.9952
  53-  1s -13386.5073  2s  -1752.0151  2p  -1549.0233  3s   -242.1465  3p   -176.7956
       3d    -68.2118
  54-  1s -13386.2474  2s  -1751.7688  2p  -1548.7753  3s   -241.9163  3p   -176.5659
       3d    -67.9843
  55-  1s -13385.8706  2s  -1751.3882  2p  -1548.3953  3s   -241.5288  3p   -176.1782
       3d    -67.5959
  56-  1s -13385.8518  2s  -1751.3703  2p  -1548.3772  3s   -241.5124  3p   -176.1619
       3d    -67.5798
  57-  1s -13386.5199  2s  -1752.0294  2p  -1549.0373  3s   -242.1639  3p   -176.8132
       3d    -68.2297
  58-  1s -13386.1209  2s  -1751.6546  2p  -1548.6594  3s   -241.8229  3p   -176.4732
       3d    -67.8934
  59-  1s -13386.5025  2s  -1752.0105  2p  -1549.0187  3s   -242.1423  3p   -176.7915
       3d    -68.2077
  60-  1s -13386.2424  2s  -1751.7636  2p  -1548.7701  3s   -241.9106  3p   -176.5602
       3d    -67.9785
  61-  1s -13385.8706  2s  -1751.3879  2p  -1548.3950  3s   -241.5279  3p   -176.1773
       3d    -67.5951
  62-  1s -13385.8542  2s  -1751.3727  2p  -1548.3796  3s   -241.5149  3p   -176.1643
       3d    -67.5822
  63-  1s -13386.5178  2s  -1752.0275  2p  -1549.0355  3s   -242.1626  3p   -176.8118
       3d    -68.2283
  64-  1s -13386.1252  2s  -1751.6592  2p  -1548.6640  3s   -241.8282  3p   -176.4785
       3d    -67.8987
```

The ground state in LAK, on a 3×3×2 mesh, where the highest filled level is at -0.3914 and the lowest empty one at 1.7603 eV. Its core levels, by atom, are:

```
       N       E                     dE             d eps       ncg     rms          rms(c)
DAV:  24    -0.250024994257E+02    0.11471E-04   -0.49019E-05 14670   0.282E-02
   1 F= -.25002499E+02 E0= -.25002499E+02  d E =-.358296E-37  mag=    32.0000

the core state eigenenergies are
   1-  1s   -521.9685
   2-  1s   -521.7439
   3-  1s   -522.7319
   4-  1s   -521.9161
   5-  1s   -521.8894
   6-  1s   -521.9306
   7-  1s   -522.0400
   8-  1s   -521.7975
   9-  1s   -521.9105
  10-  1s   -522.8069
  11-  1s   -521.9869
  12-  1s   -521.7580
  13-  1s   -521.7900
  14-  1s   -522.0562
  15-  1s   -521.8859
  16-  1s   -521.9278
  17-  1s   -518.1431
  18-  1s   -517.1879
  19-  1s   -518.1524
  20-  1s   -517.1797
  21-  1s   -521.9653
  22-  1s   -521.7370
  23-  1s   -522.7215
  24-  1s   -521.9163
  25-  1s   -521.8857
  26-  1s   -521.9433
  27-  1s   -522.0341
  28-  1s   -521.7985
  29-  1s   -521.9091
  30-  1s   -522.7947
  31-  1s   -521.9849
  32-  1s   -521.7494
  33-  1s   -521.7897
  34-  1s   -522.0513
  35-  1s   -521.8859
  36-  1s   -521.9407
  37-  1s   -518.1434
  38-  1s   -517.1857
  39-  1s   -518.1458
  40-  1s   -517.1813
  41-  1s  -3988.6154  2s   -421.7741  2p   -342.6697
  42-  1s  -3988.7599  2s   -421.9200  2p   -342.8156
  43-  1s  -3988.5166  2s   -421.6767  2p   -342.5719
  44-  1s  -3988.7522  2s   -421.9123  2p   -342.8080
  45-  1s  -3988.6245  2s   -421.7831  2p   -342.6786
  46-  1s  -3988.7605  2s   -421.9205  2p   -342.8162
  47-  1s  -3988.5250  2s   -421.6847  2p   -342.5800
  48-  1s  -3988.7492  2s   -421.9093  2p   -342.8049
  49-  1s -10301.2367  2s  -1283.3833  2p  -1121.9078  3s   -153.8168  3p   -103.4219
  50-  1s -10301.2415  2s  -1283.3872  2p  -1121.9118  3s   -153.8192  3p   -103.4242
  51-  1s -10301.2361  2s  -1283.3828  2p  -1121.9073  3s   -153.8160  3p   -103.4211
  52-  1s -10301.2400  2s  -1283.3856  2p  -1121.9103  3s   -153.8175  3p   -103.4225
  53-  1s -13401.6249  2s  -1759.8742  2p  -1557.7203  3s   -245.9642  3p   -180.3295
       3d    -71.0471
  54-  1s -13401.3314  2s  -1759.5919  2p  -1557.4369  3s   -245.6942  3p   -180.0595
       3d    -70.7787
  55-  1s -13400.9410  2s  -1759.1987  2p  -1557.0440  3s   -245.2956  3p   -179.6609
       3d    -70.3796
  56-  1s -13400.9230  2s  -1759.1816  2p  -1557.0267  3s   -245.2800  3p   -179.6453
       3d    -70.3641
  57-  1s -13401.6358  2s  -1759.8865  2p  -1557.7324  3s   -245.9794  3p   -180.3448
       3d    -71.0627
  58-  1s -13401.2124  2s  -1759.4873  2p  -1557.3304  3s   -245.6142  3p   -179.9803
       3d    -70.7015
  59-  1s -13401.6205  2s  -1759.8699  2p  -1557.7160  3s   -245.9603  3p   -180.3256
       3d    -71.0432
  60-  1s -13401.3258  2s  -1759.5861  2p  -1557.4311  3s   -245.6880  3p   -180.0533
       3d    -70.7724
  61-  1s -13400.9405  2s  -1759.1980  2p  -1557.0433  3s   -245.2945  3p   -179.6597
       3d    -70.3783
  62-  1s -13400.9259  2s  -1759.1844  2p  -1557.0296  3s   -245.2829  3p   -179.6481
       3d    -70.3670
  63-  1s -13401.6330  2s  -1759.8840  2p  -1557.7299  3s   -245.9774  3p   -180.3429
       3d    -71.0607
  64-  1s -13401.2159  2s  -1759.4912  2p  -1557.3342  3s   -245.6188  3p   -179.9849
       3d    -70.7062
```

A level's depth is the highest filled level less its own energy:

| Site | Shell | Depth in r²SCAN (eV) | Depth in LAK (eV) |
| --- | --- | --- | --- |
| O1 | 1s | 520.826 | 521.577 |
| O2 | 1s | 520.593 | 521.353 |
| O3 | 1s | 521.558 | 522.341 |
| O4 | 1s | 520.766 | 521.525 |
| O5 | 1s | 520.748 | 521.498 |
| O6 | 1s | 520.788 | 521.539 |
| O7 | 1s | 520.889 | 521.649 |
| O8 | 1s | 520.654 | 521.406 |
| O9 | 1s | 520.761 | 521.519 |
| O10 | 1s | 521.635 | 522.416 |
| O11 | 1s | 520.842 | 521.596 |
| O12 | 1s | 520.610 | 521.367 |
| O13 | 1s | 520.644 | 521.399 |
| O14 | 1s | 520.905 | 521.665 |
| O15 | 1s | 520.746 | 521.495 |
| O16 | 1s | 520.789 | 521.536 |
| O17 | 1s | 517.170 | 517.752 |
| O18 | 1s | 516.243 | 516.797 |
| O19 | 1s | 517.178 | 517.761 |
| O20 | 1s | 516.236 | 516.788 |
| O21 | 1s | 520.824 | 521.574 |
| O22 | 1s | 520.585 | 521.346 |
| O23 | 1s | 521.547 | 522.330 |
| O24 | 1s | 520.766 | 521.525 |
| O25 | 1s | 520.745 | 521.494 |
| O26 | 1s | 520.801 | 521.552 |
| O27 | 1s | 520.884 | 521.643 |
| O28 | 1s | 520.655 | 521.407 |
| O29 | 1s | 520.759 | 521.518 |
| O30 | 1s | 521.623 | 522.403 |
| O31 | 1s | 520.840 | 521.594 |
| O32 | 1s | 520.600 | 521.358 |
| O33 | 1s | 520.643 | 521.398 |
| O34 | 1s | 520.901 | 521.660 |
| O35 | 1s | 520.748 | 521.495 |
| O36 | 1s | 520.802 | 521.549 |
| O37 | 1s | 517.171 | 517.752 |
| O38 | 1s | 516.241 | 516.794 |
| O39 | 1s | 517.172 | 517.754 |
| O40 | 1s | 516.237 | 516.790 |
| Ca1 | 2p | 338.793 | 342.278 |
| Ca2 | 2p | 338.938 | 342.424 |
| Ca3 | 2p | 338.711 | 342.181 |
| Ca4 | 2p | 338.930 | 342.417 |
| Ca5 | 2p | 338.802 | 342.287 |
| Ca6 | 2p | 338.939 | 342.425 |
| Ca7 | 2p | 338.719 | 342.189 |
| Ca8 | 2p | 338.926 | 342.413 |
| Ga1 | 2p | 1114.963 | 1121.516 |
| Ga2 | 2p | 1114.965 | 1121.520 |
| Ga3 | 2p | 1114.962 | 1121.516 |
| Ga4 | 2p | 1114.964 | 1121.519 |
| Br1 | 3d | 67.801 | 70.656 |
| Br2 | 3d | 67.573 | 70.387 |
| Br3 | 3d | 67.185 | 69.988 |
| Br4 | 3d | 67.169 | 69.973 |
| Br5 | 3d | 67.819 | 70.671 |
| Br6 | 3d | 67.482 | 70.310 |
| Br7 | 3d | 67.797 | 70.652 |
| Br8 | 3d | 67.567 | 70.381 |
| Br9 | 3d | 67.184 | 69.987 |
| Br10 | 3d | 67.171 | 69.976 |
| Br11 | 3d | 67.817 | 70.669 |
| Br12 | 3d | 67.488 | 70.315 |

Its holes are made in a supercell of 128 atoms, in which a hole's images lie at least 11.5 Å away. The electron leaves the cell, whose charge a uniform background cancels.

The charge's images are screened by the electrons' permittivity, which r²SCAN gives, for independent particles and at zero frequency, as:

```
  frequency dependent      REAL DIELECTRIC FUNCTION (independent particle, no local field effects) density-density
     E(ev)        X           Y           Z
  ------------------------------------------------
    0.000000    2.827145    2.688261    2.821006
```

Only the diagonal is shown and used.

With it, Ewald's sum for a point charge in this supercell gives 0.529 eV, which the images have taken off the hole's energy and is added back.

A hole in O20's 1s shell, on a 2×2×1 mesh, with a net moment of 64 μB before it. The net moment is held, since making a hole flips no spin. The settings with the hole are below, and then the last cycles without it and with it.

```
ENCUT = 450
LREAL = Auto
NBANDS = 452
ISMEAR = 0
SIGMA = 0.03
ISPIN = 2
METAGGA = R2SCAN
ICORELEVEL = 2
CLNT = 1
CLN = 1
CLL = 0
CLZ = 1
NELECT = 800.0
NUPDOWN = 64

       N       E                     dE             d eps       ncg     rms          rms(c)
DAV:  22    -0.114617516032E+04   -0.47922E-04   -0.59043E-03  9585   0.146E-01    0.871E-02
DAV:  23    -0.114617522179E+04   -0.61471E-04   -0.85857E-04  8010   0.644E-02
   1 F= -.11461752E+04 E0= -.11461752E+04  d E =-.806009E-22  mag=    64.0000
the core state eigenenergies are
   1-  1s   -517.5498

       N       E                     dE             d eps       ncg     rms          rms(c)
DAV:  17    -0.127378866023E+04    0.29437E-03   -0.64608E-04  7920   0.609E-02    0.640E-02
DAV:  18    -0.127378858605E+04    0.74183E-04   -0.67737E-04  8010   0.496E-02
   1 F= -.12737886E+04 E0= -.12737886E+04  d E =-.190217E-26  mag=    64.0000
```

VASP's list of core levels for the supercell without the hole has it at -517.5498 eV. So the hole adds (-1273.789) − (-1146.175) + (-517.550) + 0.529 = -644.634 eV to the level's depth.

A hole in O35's 1s shell, on a 2×2×1 mesh, with a net moment of 64 μB before it. The atom's own moment goes from 0.58 to 0.17 μB. The net moment is held, since making a hole flips no spin. The hole pulls an empty level down to the valence top or below it, and the gap, which is negative if an empty level of one spin lies under a filled one of the other, goes from 2.02 to 1.28 eV. Electrons flow into that level, and the charge may spread. The settings with the hole are below, and then the last cycles without it and with it.

```
ENCUT = 450
LREAL = Auto
NBANDS = 452
ISMEAR = 0
SIGMA = 0.1
ISPIN = 2
METAGGA = R2SCAN
ICORELEVEL = 2
CLNT = 1
CLN = 1
CLL = 0
CLZ = 1
NELECT = 800.0
NUPDOWN = 64

       N       E                     dE             d eps       ncg     rms          rms(c)
DAV:  22    -0.114626174288E+04    0.21035E-04   -0.56379E-03  9435   0.138E-01    0.808E-02
DAV:  23    -0.114626175644E+04   -0.13560E-04   -0.88182E-04  8175   0.682E-02
   1 F= -.11462618E+04 E0= -.11462618E+04  d E =-.188652E-10  mag=    64.0000
the core state eigenenergies are
   1-  1s   -522.1430

       N       E                     dE             d eps       ncg     rms          rms(c)
DAV:  27    -0.126980428085E+04   -0.66171E-03   -0.19621E-03  7395   0.809E-02    0.272E-01
DAV:  28    -0.126980431598E+04   -0.35128E-04   -0.58945E-04  6930   0.457E-02
   1 F= -.12698043E+04 E0= -.12697554E+04  d E =-.978878E-01  mag=    64.0000
```

VASP's list of core levels for the supercell without the hole has it at -522.1430 eV. So the hole adds (-1269.755) − (-1146.262) + (-522.143) + 0.529 = -645.108 eV to the level's depth.

A hole in Ca5's 2p shell, on a 2×2×1 mesh, with a net moment of 64 μB before it. The net moment is held, since making a hole flips no spin. The settings with the hole are below, and then the last cycles without it and with it.

```
ENCUT = 450
LREAL = Auto
NBANDS = 453
ISMEAR = 0
SIGMA = 0.03
ISPIN = 2
NELECT = 802.0
METAGGA = R2SCAN
ICORELEVEL = 2
CLNT = 2
CLN = 2
CLL = 1
CLZ = 1
NUPDOWN = 64

       N       E                     dE             d eps       ncg     rms          rms(c)
DAV:  22    -0.115115197520E+04    0.70246E-04   -0.72766E-03 10728   0.176E-01    0.103E-01
DAV:  23    -0.115115195168E+04    0.23518E-04   -0.12531E-03  8024   0.832E-02
   1 F= -.11511520E+04 E0= -.11511520E+04  d E =-.221108E-22  mag=    63.9999
the core state eigenenergies are
  81-  1s  -3982.5340  2s   -419.2512  2p   -339.9962

       N       E                     dE             d eps       ncg     rms          rms(c)
DAV:  17    -0.131788914344E+04    0.41983E-03   -0.20935E-03  9648   0.138E-01    0.239E-01
DAV:  18    -0.131788907956E+04    0.63882E-04   -0.11487E-03  8568   0.789E-02
   1 F= -.13178891E+04 E0= -.13178891E+04  d E =-.116237E-23  mag=    64.0000
```

VASP's list of core levels for the supercell without the hole has it at -339.9962 eV. So the hole adds (-1317.889) − (-1151.152) + (-339.996) + 0.529 = -506.205 eV to the level's depth.

A hole in Ca8's 2p shell, on a 2×2×1 mesh, with a net moment of 64 μB before it. The net moment is held, since making a hole flips no spin. The settings with the hole are below, and then the last cycles without it and with it.

```
ENCUT = 450
LREAL = Auto
NBANDS = 453
ISMEAR = 0
SIGMA = 0.03
ISPIN = 2
NELECT = 802.0
METAGGA = R2SCAN
ICORELEVEL = 2
CLNT = 2
CLN = 2
CLL = 1
CLZ = 1
NUPDOWN = 64

       N       E                     dE             d eps       ncg     rms          rms(c)
DAV:  23    -0.115115048043E+04   -0.93002E-04   -0.16918E-03  8544   0.914E-02    0.747E-02
DAV:  24    -0.115115043634E+04    0.44088E-04   -0.17132E-04  4440   0.549E-02
   1 F= -.11511504E+04 E0= -.11511504E+04  d E =-.122995E-17  mag=    64.0000
the core state eigenenergies are
  81-  1s  -3982.6476  2s   -419.3684  2p   -340.1133

       N       E                     dE             d eps       ncg     rms          rms(c)
DAV:  17    -0.131770060343E+04    0.21615E-03   -0.20133E-03  9328   0.107E-01    0.282E-01
DAV:  18    -0.131770047763E+04    0.12581E-03   -0.60879E-04  6960   0.683E-02
   1 F= -.13177005E+04 E0= -.13177005E+04  d E =-.219504E-36  mag=    64.0000
```

VASP's list of core levels for the supercell without the hole has it at -340.1133 eV. So the hole adds (-1317.700) − (-1151.150) + (-340.113) + 0.529 = -506.135 eV to the level's depth.

A hole in Ga4's 2p shell, on a 2×2×1 mesh, with a net moment of 64 μB before it. The net moment is held, since making a hole flips no spin. The settings with the hole are below, and then the last cycles without it and with it.

```
ENCUT = 450
LREAL = Auto
NBANDS = 457
ISMEAR = 0
SIGMA = 0.03
ISPIN = 2
NELECT = 810.0
METAGGA = R2SCAN
ICORELEVEL = 2
CLNT = 3
CLN = 2
CLL = 1
CLZ = 1
NUPDOWN = 64

       N       E                     dE             d eps       ncg     rms          rms(c)
DAV:  22    -0.114616196848E+04   -0.30540E-04   -0.47273E-03  9808   0.155E-01    0.945E-02
DAV:  23    -0.114616195492E+04    0.13552E-04   -0.10375E-03  7504   0.778E-02
   1 F= -.11461620E+04 E0= -.11461620E+04  d E =-.166616E-30  mag=    64.0000
the core state eigenenergies are
  97-  1s -10289.9283  2s  -1278.4085  2p  -1116.2002  3s   -151.8647  3p   -101.8215

       N       E                     dE             d eps       ncg     rms          rms(c)
DAV:  16    -0.150187634106E+04    0.25812E-03   -0.80376E-04  7872   0.735E-02    0.629E-02
DAV:  17    -0.150187625563E+04    0.85429E-04   -0.35429E-04  5528   0.528E-02
   1 F= -.15018763E+04 E0= -.15018763E+04  d E =-.195695E-23  mag=    64.0000
```

VASP's list of core levels for the supercell without the hole has it at -1116.2002 eV. So the hole adds (-1501.876) − (-1146.162) + (-1116.200) + 0.529 = -1471.386 eV to the level's depth.

A hole in Br5's 3d shell, on a 2×2×1 mesh, with a net moment of 64 μB before it. The net moment is held, since making a hole flips no spin. The settings with the hole are below, and then the last cycles without it and with it.

```
ENCUT = 450
LREAL = Auto
NBANDS = 452
ISMEAR = 0
SIGMA = 0.03
ISPIN = 2
METAGGA = R2SCAN
ICORELEVEL = 2
CLNT = 4
CLN = 3
CLL = 2
CLZ = 1
NELECT = 800.0
NUPDOWN = 64

       N       E                     dE             d eps       ncg     rms          rms(c)
DAV:  22    -0.114618793215E+04   -0.67801E-04   -0.35046E-03  9736   0.144E-01    0.796E-02
DAV:  23    -0.114618798923E+04   -0.57084E-04   -0.76744E-04  6312   0.657E-02
   1 F= -.11461880E+04 E0= -.11461880E+04  d E =-.231822E-18  mag=    64.0000
the core state eigenenergies are
 105-  1s -13387.3686  2s  -1752.8793  2p  -1549.8872  3s   -243.0147  3p   -177.6640
       3d    -69.0807

       N       E                     dE             d eps       ncg     rms          rms(c)
DAV:  16    -0.121112242217E+04    0.25559E-03   -0.12235E-03  8688   0.105E-01    0.609E-02
DAV:  17    -0.121112234911E+04    0.73062E-04   -0.50271E-04  5992   0.565E-02
   1 F= -.12111223E+04 E0= -.12111223E+04  d E =-.820883E-14  mag=    64.0000
```

VASP's list of core levels for the supercell without the hole has it at -69.0807 eV. So the hole adds (-1211.122) − (-1146.188) + (-69.081) + 0.529 = -133.486 eV to the level's depth.

A hole in Br12's 3d shell, on a 2×2×1 mesh, with a net moment of 64 μB before it. The net moment is held, since making a hole flips no spin. The settings with the hole are below, and then the last cycles without it and with it.

```
ENCUT = 450
LREAL = Auto
NBANDS = 452
ISMEAR = 0
SIGMA = 0.03
ISPIN = 2
METAGGA = R2SCAN
ICORELEVEL = 2
CLNT = 4
CLN = 3
CLL = 2
CLZ = 1
NELECT = 800.0
NUPDOWN = 64

       N       E                     dE             d eps       ncg     rms          rms(c)
DAV:  23    -0.114618697757E+04   -0.13570E-03   -0.78141E-04  6616   0.602E-02    0.508E-02
DAV:  24    -0.114618691022E+04    0.67345E-04   -0.11927E-04  4096   0.399E-02
   1 F= -.11461869E+04 E0= -.11461869E+04  d E =-.430794E-20  mag=    64.0000
the core state eigenenergies are
 105-  1s -13386.9770  2s  -1752.5101  2p  -1549.5150  3s   -242.6776  3p   -177.3279
       3d    -68.7480

       N       E                     dE             d eps       ncg     rms          rms(c)
DAV:  18    -0.121148425728E+04    0.15946E-03   -0.55786E-04  6664   0.609E-02    0.377E-02
DAV:  19    -0.121148415503E+04    0.10225E-03   -0.23934E-04  4504   0.459E-02
   1 F= -.12114842E+04 E0= -.12114842E+04  d E =-.962221E-26  mag=    64.0000
```

VASP's list of core levels for the supercell without the hole has it at -68.7480 eV. So the hole adds (-1211.484) − (-1146.187) + (-68.748) + 0.529 = -133.517 eV to the level's depth.

| Site | Depth (eV) | Hole taken from | What it adds (eV) | Sum (eV) |
| --- | --- | --- | --- | --- |
| O1 | 520.826 | O35 | -645.108 | -124.282 |
| O2 | 520.593 | O35 | -645.108 | -124.515 |
| O3 | 521.558 | O35 | -645.108 | -123.550 |
| O4 | 520.766 | O35 | -645.108 | -124.341 |
| O5 | 520.748 | O35 | -645.108 | -124.360 |
| O6 | 520.788 | O35 | -645.108 | -124.320 |
| O7 | 520.889 | O35 | -645.108 | -124.219 |
| O8 | 520.654 | O35 | -645.108 | -124.454 |
| O9 | 520.761 | O35 | -645.108 | -124.347 |
| O10 | 521.635 | O35 | -645.108 | -123.472 |
| O11 | 520.842 | O35 | -645.108 | -124.266 |
| O12 | 520.610 | O35 | -645.108 | -124.498 |
| O13 | 520.644 | O35 | -645.108 | -124.464 |
| O14 | 520.905 | O35 | -645.108 | -124.203 |
| O15 | 520.746 | O35 | -645.108 | -124.361 |
| O16 | 520.789 | O35 | -645.108 | -124.319 |
| O17 | 517.170 | O20 | -644.634 | -127.464 |
| O18 | 516.243 | O20 | -644.634 | -128.391 |
| O19 | 517.178 | O20 | -644.634 | -127.456 |
| O20 | 516.236 | O20 | -644.634 | -128.398 |
| O21 | 520.824 | O35 | -645.108 | -124.284 |
| O22 | 520.585 | O35 | -645.108 | -124.523 |
| O23 | 521.547 | O35 | -645.108 | -123.561 |
| O24 | 520.766 | O35 | -645.108 | -124.342 |
| O25 | 520.745 | O35 | -645.108 | -124.363 |
| O26 | 520.801 | O35 | -645.108 | -124.307 |
| O27 | 520.884 | O35 | -645.108 | -124.224 |
| O28 | 520.655 | O35 | -645.108 | -124.453 |
| O29 | 520.759 | O35 | -645.108 | -124.349 |
| O30 | 521.623 | O35 | -645.108 | -123.485 |
| O31 | 520.840 | O35 | -645.108 | -124.268 |
| O32 | 520.600 | O35 | -645.108 | -124.508 |
| O33 | 520.643 | O35 | -645.108 | -124.465 |
| O34 | 520.901 | O35 | -645.108 | -124.207 |
| O35 | 520.748 | O35 | -645.108 | -124.360 |
| O36 | 520.802 | O35 | -645.108 | -124.306 |
| O37 | 517.171 | O20 | -644.634 | -127.464 |
| O38 | 516.241 | O20 | -644.634 | -128.394 |
| O39 | 517.172 | O20 | -644.634 | -127.462 |
| O40 | 516.237 | O20 | -644.634 | -128.397 |
| Ca1 | 338.793 | Ca5 | -506.205 | -167.412 |
| Ca2 | 338.938 | Ca8 | -506.135 | -167.197 |
| Ca3 | 338.711 | Ca8 | -506.135 | -167.424 |
| Ca4 | 338.930 | Ca8 | -506.135 | -167.205 |
| Ca5 | 338.802 | Ca5 | -506.205 | -167.403 |
| Ca6 | 338.939 | Ca8 | -506.135 | -167.196 |
| Ca7 | 338.719 | Ca8 | -506.135 | -167.415 |
| Ca8 | 338.926 | Ca8 | -506.135 | -167.208 |
| Ga1 | 1114.963 | Ga4 | -1471.386 | -356.423 |
| Ga2 | 1114.965 | Ga4 | -1471.386 | -356.420 |
| Ga3 | 1114.962 | Ga4 | -1471.386 | -356.424 |
| Ga4 | 1114.964 | Ga4 | -1471.386 | -356.422 |
| Br1 | 67.801 | Br5 | -133.486 | -65.686 |
| Br2 | 67.573 | Br12 | -133.517 | -65.943 |
| Br3 | 67.185 | Br12 | -133.517 | -66.332 |
| Br4 | 67.169 | Br12 | -133.517 | -66.348 |
| Br5 | 67.819 | Br5 | -133.486 | -65.668 |
| Br6 | 67.482 | Br12 | -133.517 | -66.034 |
| Br7 | 67.797 | Br5 | -133.486 | -65.690 |
| Br8 | 67.567 | Br12 | -133.517 | -65.949 |
| Br9 | 67.184 | Br12 | -133.517 | -66.333 |
| Br10 | 67.171 | Br12 | -133.517 | -66.346 |
| Br11 | 67.817 | Br5 | -133.486 | -65.669 |
| Br12 | 67.488 | Br12 | -133.517 | -66.029 |

### O2, a competing phase

Within 0.02 Å its space group is P-1, and its cell of 4 atoms has these vectors in Å, which fix x, y and z: a₁ = (3.2551, -0.1477, 0.0544); a₂ = (1.4373, 3.6918, 0.1393); a₃ = (0.0610, 1.5170, 5.4462). Each atom's number in VASP's tables for this cell (a supercell has its own), its site and its fractional coordinates are:

```
  1 O1    0.87674 0.15611 0.98715
  2 O1    0.12326 0.84389 0.01285
  3 O2    0.62043 0.84243 0.51467
  4 O2    0.37957 0.15757 0.48533
```

| Site | Atoms in the cell | Neighbours (within 1.2 times either atom's nearest, as they are or scaled by covalent radii, with no atom but hydrogen between; a cation among anions lists only those) |
| --- | --- | --- |
| O1 | 2 | 1 O at 1.21 Å |
| O2 | 2 | 1 O at 1.21 Å |

The ground state in r²SCAN, on a 8×7×4 mesh, where the highest filled level is at -2.1047 and the lowest empty one at 0.1347 eV. Its core levels, by atom, are:

```
       N       E                     dE             d eps       ncg     rms          rms(c)
DAV:  17    -0.241364714845E+02   -0.54306E-06   -0.20478E-07  9839   0.662E-03
   1 F= -.24136471E+02 E0= -.24136471E+02  d E =-.134719E-21  mag=     4.0000

the core state eigenenergies are
   1-  1s   -522.8228
   2-  1s   -522.8228
   3-  1s   -522.8222
   4-  1s   -522.8222
```

The ground state in LAK, on a 8×7×4 mesh, where the highest filled level is at -2.1810 and the lowest empty one at 0.1370 eV. Its core levels, by atom, are:

```
       N       E                     dE             d eps       ncg     rms          rms(c)
DAV:  19    -0.192846685723E+02    0.74547E-06   -0.15088E-07  7866   0.512E-03
   1 F= -.19284669E+02 E0= -.19284669E+02  d E =-.399333E-17  mag=     4.0000

the core state eigenenergies are
   1-  1s   -523.6391
   2-  1s   -523.6391
   3-  1s   -523.6368
   4-  1s   -523.6368
```

A level's depth is the highest filled level less its own energy:

| Site | Shell | Depth in r²SCAN (eV) | Depth in LAK (eV) |
| --- | --- | --- | --- |
| O1 | 1s | 520.718 | 521.458 |
| O2 | 1s | 520.717 | 521.456 |

Its holes are made in a supercell of 32 atoms, in which a hole's images lie at least 8.3 Å away. The electron leaves the cell, whose charge a uniform background cancels.

The charge's images are screened by the electrons' permittivity, which r²SCAN gives, for independent particles and at zero frequency, as:

```
  frequency dependent      REAL DIELECTRIC FUNCTION (independent particle, no local field effects) density-density
     E(ev)        X           Y           Z          XY          YZ          ZX
  --------------------------------------------------------------------------------------------------------------
    0.000000    1.678249    2.635275    1.588466   -0.319000   -0.107871    0.029026
```

With it, Ewald's sum for a point charge in this supercell gives 1.309 eV, which the images have taken off the hole's energy and is added back.

A hole in O2's 1s shell, on a 3×3×2 mesh, with a net moment of 32 μB before it. The atom's own moment goes from 0.58 to 0.33 μB. The net moment is held, since making a hole flips no spin. The hole pulls an empty level down to the valence top or below it, and the gap, which is negative if an empty level of one spin lies under a filled one of the other, goes from 2.24 to -3.89 eV. Electrons flow into that level, and the charge may spread. The settings with the hole are below, and then the last cycles without it and with it.

```
ENCUT = 450
LREAL = Auto
NBANDS = 120
ISMEAR = 0
SIGMA = 0.1
ISPIN = 2
METAGGA = R2SCAN
ICORELEVEL = 2
CLNT = 1
CLN = 1
CLL = 0
CLZ = 1
NELECT = 192.0
NUPDOWN = 32

       N       E                     dE             d eps       ncg     rms          rms(c)
DAV:  16    -0.190205509382E+03    0.66995E-04   -0.55409E-05  3080   0.268E-02    0.105E-02
DAV:  17    -0.190205508291E+03    0.10907E-05   -0.59121E-06  2880   0.142E-02
   1 F= -.19020551E+03 E0= -.19020551E+03  d E =-.184586E-10  mag=    32.0000
the core state eigenenergies are
   1-  1s   -523.6530

       N       E                     dE             d eps       ncg     rms          rms(c)
DAV:  27    -0.310082670943E+03    0.42511E-04   -0.94541E-05  3648   0.351E-02    0.737E-02
DAV:  28    -0.310082677448E+03   -0.65049E-05   -0.31803E-05  3184   0.223E-02
   1 F= -.31008268E+03 E0= -.31006979E+03  d E =-.257696E-01  mag=    32.0000
```

VASP's list of core levels for the supercell without the hole has it at -523.6530 eV. So the hole adds (-310.070) − (-190.206) + (-523.653) + 1.309 = -642.208 eV to the level's depth.

| Site | Depth (eV) | Hole taken from | What it adds (eV) | Sum (eV) |
| --- | --- | --- | --- | --- |
| O1 | 520.718 | O2 | -642.208 | -121.490 |
| O2 | 520.717 | O2 | -642.208 | -121.490 |

### CaGaBrO2, a competing phase

Within 0.02 Å its space group is C2/m, and its cell of 10 atoms has these vectors in Å, which fix x, y and z: a₁ = (0.0000, -3.8251, 0.0000); a₂ = (-5.0188, 1.9125, -0.0050); a₃ = (1.9912, 0.0000, -8.7492). Each atom's number in VASP's tables for this cell (a supercell has its own), its site and its fractional coordinates are:

(This output is printed above, under “Field gradients and hyperfine fields at the nuclei of Ca2GaBr3O10, polymorph S15”.)

(This table is printed above, under “Field gradients and hyperfine fields at the nuclei of Ca2GaBr3O10, polymorph S15”.)

The ground state in r²SCAN, on a 7×5×3 mesh, where the highest filled level is at 2.4509 and the lowest empty one at 6.6506 eV. Its core levels, by atom, are:

```
       N       E                     dE             d eps       ncg     rms          rms(c)
DAV:  10    -0.121626446407E+03    0.62712E-06   -0.13714E-06  4452   0.117E-02
   1 F= -.12162645E+03 E0= -.12162645E+03  d E =-.226137E-11

the core state eigenenergies are
   1-  1s   -514.4198
   2-  1s   -514.1633
   3-  1s   -514.1633
   4-  1s   -514.4198
   5-  1s  -3978.5428  2s   -415.2558  2p   -336.0014
   6-  1s  -3978.5428  2s   -415.2558  2p   -336.0014
   7-  1s -10285.8432  2s  -1274.2787  2p  -1112.0723  3s   -147.8100  3p    -97.7685
   8-  1s -10285.8432  2s  -1274.2787  2p  -1112.0723  3s   -147.8100  3p    -97.7685
   9-  1s -13383.2530  2s  -1748.7830  2p  -1545.7884  3s   -238.9448  3p   -173.5948
       3d    -65.0145
  10-  1s -13383.2530  2s  -1748.7830  2p  -1545.7884  3s   -238.9448  3p   -173.5948
       3d    -65.0145
```

The ground state in LAK, on a 7×5×3 mesh, where the highest filled level is at 2.5206 and the lowest empty one at 7.0110 eV. Its core levels, by atom, are:

```
       N       E                     dE             d eps       ncg     rms          rms(c)
DAV:  13     0.127844774451E+02   -0.43491E-06   -0.89433E-07  4452   0.113E-02
   1 F= 0.12784477E+02 E0= 0.12784477E+02  d E =-.191456E-27

the core state eigenenergies are
   1-  1s   -514.8645
   2-  1s   -514.6276
   3-  1s   -514.6276
   4-  1s   -514.8645
   5-  1s  -3985.2875  2s   -418.4614  2p   -339.3555
   6-  1s  -3985.2875  2s   -418.4614  2p   -339.3555
   7-  1s -10297.9213  2s  -1280.0248  2p  -1118.5506  3s   -150.5047  3p   -100.1109
   8-  1s -10297.9213  2s  -1280.0248  2p  -1118.5506  3s   -150.5047  3p   -100.1109
   9-  1s -13398.2336  2s  -1756.5055  2p  -1554.3489  3s   -242.6266  3p   -176.9924
       3d    -67.7131
  10-  1s -13398.2336  2s  -1756.5055  2p  -1554.3489  3s   -242.6266  3p   -176.9924
       3d    -67.7131
```

A level's depth is the highest filled level less its own energy:

| Site | Shell | Depth in r²SCAN (eV) | Depth in LAK (eV) |
| --- | --- | --- | --- |
| O1 | 1s | 516.871 | 517.385 |
| O2 | 1s | 516.614 | 517.148 |
| Ca1 | 2p | 338.452 | 341.876 |
| Ga1 | 2p | 1114.523 | 1121.071 |
| Br1 | 3d | 67.465 | 70.234 |

Its holes are made in a supercell of 50 atoms, in which a hole's images lie at least 9.8 Å away. The electron leaves the cell, whose charge a uniform background cancels.

The charge's images are screened by the electrons' permittivity, which r²SCAN gives, for independent particles and at zero frequency, as:

```
  frequency dependent      REAL DIELECTRIC FUNCTION (independent particle, no local field effects) density-density
     E(ev)        X           Y           Z          XY          YZ          ZX
  --------------------------------------------------------------------------------------------------------------
    0.000000    3.662936    3.513349    3.489135    0.000000    0.000000    0.004676
```

With it, Ewald's sum for a point charge in this supercell gives 0.618 eV, which the images have taken off the hole's energy and is added back.

A hole in O1's 1s shell, on a 2×2×2 mesh. The settings with the hole are below, and then the last cycles without it and with it.

```
ENCUT = 450
LREAL = Auto
NBANDS = 158
ISMEAR = 0
SIGMA = 0.03
METAGGA = R2SCAN
ICORELEVEL = 2
CLNT = 1
CLN = 1
CLL = 0
CLZ = 1
NELECT = 300.0

       N       E                     dE             d eps       ncg     rms          rms(c)
DAV:   8    -0.559355922505E+03    0.69858E-04   -0.42487E-04  2952   0.982E-02    0.393E-02
DAV:   9    -0.559355932022E+03   -0.95172E-05   -0.32160E-04  2832   0.608E-02
   1 F= -.55935593E+03 E0= -.55935593E+03  d E =-.567670E-11
the core state eigenenergies are
   1-  1s   -516.0070

       N       E                     dE             d eps       ncg     rms          rms(c)
DAV:  14    -0.688829798093E+03    0.62596E-04   -0.58812E-04  3368   0.100E-01    0.480E-02
DAV:  15    -0.688829782921E+03    0.15172E-04   -0.12633E-04  1928   0.406E-02
   1 F= -.68882978E+03 E0= -.68882978E+03  d E =-.456131E-21
```

VASP's list of core levels for the supercell without the hole has it at -516.0070 eV. So the hole adds (-688.830) − (-559.356) + (-516.007) + 0.618 = -644.862 eV to the level's depth.

A hole in O2's 1s shell, on a 2×2×2 mesh. The settings with the hole are below, and then the last cycles without it and with it.

```
ENCUT = 450
LREAL = Auto
NBANDS = 158
ISMEAR = 0
SIGMA = 0.03
METAGGA = R2SCAN
ICORELEVEL = 2
CLNT = 1
CLN = 1
CLL = 0
CLZ = 1
NELECT = 300.0

       N       E                     dE             d eps       ncg     rms          rms(c)
DAV:  10    -0.559357140160E+03   -0.53099E-04   -0.13302E-04  2016   0.564E-02    0.305E-02
DAV:  11    -0.559357141575E+03   -0.14149E-05   -0.44206E-05  1552   0.468E-02
   1 F= -.55935714E+03 E0= -.55935714E+03  d E =-.665164E-13
the core state eigenenergies are
   1-  1s   -515.7406

       N       E                     dE             d eps       ncg     rms          rms(c)
DAV:  14    -0.688980666923E+03   -0.27893E-04   -0.79006E-04  3496   0.114E-01    0.309E-02
DAV:  15    -0.688980657863E+03    0.90602E-05   -0.11992E-04  2024   0.508E-02
   1 F= -.68898066E+03 E0= -.68898066E+03  d E =-.159595E-26
```

VASP's list of core levels for the supercell without the hole has it at -515.7406 eV. So the hole adds (-688.981) − (-559.357) + (-515.741) + 0.618 = -644.746 eV to the level's depth.

A hole in Ca1's 2p shell, on a 2×2×2 mesh. The settings with the hole are below, and then the last cycles without it and with it.

```
ENCUT = 450
LREAL = Auto
NBANDS = 159
ISMEAR = 0
SIGMA = 0.03
NELECT = 302.0
METAGGA = R2SCAN
ICORELEVEL = 2
CLNT = 2
CLN = 2
CLL = 1
CLZ = 1

       N       E                     dE             d eps       ncg     rms          rms(c)
DAV:   7    -0.564341107149E+03    0.37560E-04   -0.51144E-04  3448   0.875E-02    0.385E-02
DAV:   8    -0.564341083055E+03    0.24094E-04   -0.54638E-05  1720   0.487E-02
   1 F= -.56434108E+03 E0= -.56434108E+03  d E =-.160916E-12
the core state eigenenergies are
  21-  1s  -3979.9154  2s   -416.6496  2p   -337.3929

       N       E                     dE             d eps       ncg     rms          rms(c)
DAV:  18    -0.733744356355E+03    0.13644E-03   -0.47035E-04  3040   0.923E-02    0.137E-01
DAV:  19    -0.733744325827E+03    0.30528E-04   -0.30517E-04  2792   0.670E-02
   1 F= -.73374433E+03 E0= -.73374433E+03  d E =-.124494E-37
```

VASP's list of core levels for the supercell without the hole has it at -337.3929 eV. So the hole adds (-733.744) − (-564.341) + (-337.393) + 0.618 = -506.178 eV to the level's depth.

A hole in Ga1's 2p shell, on a 2×2×2 mesh. The settings with the hole are below, and then the last cycles without it and with it.

```
ENCUT = 450
LREAL = Auto
NBANDS = 163
ISMEAR = 0
SIGMA = 0.03
NELECT = 310.0
METAGGA = R2SCAN
ICORELEVEL = 2
CLNT = 3
CLN = 2
CLL = 1
CLZ = 1

       N       E                     dE             d eps       ncg     rms          rms(c)
DAV:   8    -0.559255464164E+03    0.53998E-04   -0.16459E-04  1920   0.631E-02    0.422E-02
DAV:   9    -0.559255479266E+03   -0.15102E-04   -0.48155E-04  3128   0.703E-02
   1 F= -.55925548E+03 E0= -.55925548E+03  d E =-.331763E-14
the core state eigenenergies are
  31-  1s -10287.2783  2s  -1275.7147  2p  -1113.5082  3s   -149.2465  3p    -99.2052

       N       E                     dE             d eps       ncg     rms          rms(c)
DAV:  14    -0.917762665733E+03    0.10841E-03   -0.73936E-04  3456   0.152E-01    0.386E-02
DAV:  15    -0.917762658108E+03    0.76246E-05   -0.25987E-04  2272   0.633E-02
   1 F= -.91776266E+03 E0= -.91776266E+03  d E =-.188884E-25
```

VASP's list of core levels for the supercell without the hole has it at -1113.5082 eV. So the hole adds (-917.763) − (-559.255) + (-1113.508) + 0.618 = -1471.397 eV to the level's depth.

A hole in Br1's 3d shell, on a 2×2×2 mesh. The settings with the hole are below, and then the last cycles without it and with it.

```
ENCUT = 450
LREAL = Auto
NBANDS = 158
ISMEAR = 0
SIGMA = 0.03
METAGGA = R2SCAN
ICORELEVEL = 2
CLNT = 4
CLN = 3
CLL = 2
CLZ = 1
NELECT = 300.0

       N       E                     dE             d eps       ncg     rms          rms(c)
DAV:  11    -0.559370647204E+03   -0.12981E-04   -0.54360E-04  3088   0.683E-02    0.237E-02
DAV:  12    -0.559370649822E+03   -0.26185E-05   -0.31378E-05  1496   0.330E-02
   1 F= -.55937065E+03 E0= -.55937065E+03  d E =-.420381E-14
the core state eigenenergies are
  41-  1s -13384.7466  2s  -1750.2762  2p  -1547.2816  3s   -240.4371  3p   -175.0872
       3d    -66.5068

       N       E                     dE             d eps       ncg     rms          rms(c)
DAV:  12    -0.627165372793E+03   -0.27506E-03   -0.10545E-03  3824   0.154E-01    0.109E-01
DAV:  13    -0.627165342864E+03    0.29930E-04   -0.38852E-04  3104   0.908E-02
   1 F= -.62716534E+03 E0= -.62716534E+03  d E =-.105622E-16
```

VASP's list of core levels for the supercell without the hole has it at -66.5068 eV. So the hole adds (-627.165) − (-559.371) + (-66.507) + 0.618 = -133.683 eV to the level's depth.

| Site | Depth (eV) | Hole taken from | What it adds (eV) | Sum (eV) |
| --- | --- | --- | --- | --- |
| O1 | 516.871 | O1 | -644.862 | -127.992 |
| O2 | 516.614 | O2 | -644.746 | -128.131 |
| Ca1 | 338.452 | Ca1 | -506.178 | -167.725 |
| Ga1 | 1114.523 | Ga1 | -1471.397 | -356.874 |
| Br1 | 67.465 | Br1 | -133.683 | -66.218 |

### CaBr2, a competing phase

Within 0.02 Å its space group is R-3m, and its cell of 3 atoms has these vectors in Å, which fix x, y and z: a₁ = (-4.2290, 0.0000, 0.0000); a₂ = (2.1145, -3.6624, 0.0000); a₃ = (2.1145, 1.2208, 6.2474). Each atom's number in VASP's tables for this cell (a supercell has its own), its site and its fractional coordinates are:

```
  1 Ca1   0.00000 0.50000 0.50000
  2 Br1   0.50068 0.75034 0.25103
  3 Br1   0.49932 0.24966 0.74897
```

| Site | Atoms in the cell | Neighbours (within 1.2 times either atom's nearest, as they are or scaled by covalent radii, with no atom but hydrogen between; a cation among anions lists only those) |
| --- | --- | --- |
| Ca1 | 1 | 6 Br at 2.89 Å |
| Br1 | 2 | 3 Ca at 2.89 Å |

The ground state in r²SCAN, on a 7×7×4 mesh, where the highest filled level is at 0.0184 and the lowest empty one at 5.0002 eV. Its core levels, by atom, are:

```
       N       E                     dE             d eps       ncg     rms          rms(c)
DAV:   8    -0.454306672652E+02   -0.41866E-06   -0.34469E-07  2944   0.650E-03
   1 F= -.45430667E+02 E0= -.45430667E+02  d E =-.122929E-11

the core state eigenenergies are
   1-  1s  -3982.0310  2s   -418.7341  2p   -339.4808
   2-  1s -13385.7578  2s  -1751.2757  2p  -1548.2827  3s   -241.4173  3p   -176.0667
       3d    -67.4846
   3-  1s -13385.7578  2s  -1751.2757  2p  -1548.2827  3s   -241.4173  3p   -176.0667
       3d    -67.4846
```

The ground state in LAK, on a 7×7×4 mesh, where the highest filled level is at 0.0381 and the lowest empty one at 5.1290 eV. Its core levels, by atom, are:

```
       N       E                     dE             d eps       ncg     rms          rms(c)
DAV:   9     0.253172591712E+02   -0.58896E-06   -0.27125E-07  2094   0.435E-03
   1 F= 0.25317259E+02 E0= 0.25317259E+02  d E =-.767385E-11

the core state eigenenergies are
   1-  1s  -3988.8524  2s   -422.0153  2p   -342.9107
   2-  1s -13400.8279  2s  -1759.0853  2p  -1556.9306  3s   -245.1822  3p   -179.5475
       3d    -70.2663
   3-  1s -13400.8279  2s  -1759.0853  2p  -1556.9306  3s   -245.1822  3p   -179.5475
       3d    -70.2663
```

A level's depth is the highest filled level less its own energy:

| Site | Shell | Depth in r²SCAN (eV) | Depth in LAK (eV) |
| --- | --- | --- | --- |
| Ca1 | 2p | 339.499 | 342.949 |
| Br1 | 3d | 67.503 | 70.304 |

Its holes are made in a supercell of 33 atoms, in which a hole's images lie at least 10.8 Å away. The electron leaves the cell, whose charge a uniform background cancels.

The charge's images are screened by the electrons' permittivity, which r²SCAN gives, for independent particles and at zero frequency, as:

```
  frequency dependent      REAL DIELECTRIC FUNCTION (independent particle, no local field effects) density-density
     E(ev)        X           Y           Z          XY          YZ          ZX
  --------------------------------------------------------------------------------------------------------------
    0.000000    3.309716    3.309716    3.198448   -0.000000   -0.000000    0.000000
```

With it, Ewald's sum for a point charge in this supercell gives 0.621 eV, which the images have taken off the hole's energy and is added back.

A hole in Ca1's 2p shell, on a 2×2×2 mesh. The settings with the hole are below, and then the last cycles without it and with it.

```
ENCUT = 450
LREAL = Auto
NBANDS = 130
ISMEAR = 0
SIGMA = 0.03
NELECT = 244.0
METAGGA = R2SCAN
ICORELEVEL = 2
CLNT = 1
CLN = 2
CLL = 1
CLZ = 1

       N       E                     dE             d eps       ncg     rms          rms(c)
DAV:   8    -0.450062101024E+03   -0.36469E-04   -0.16577E-04  1848   0.566E-02    0.172E-02
DAV:   9    -0.450062103689E+03   -0.26655E-05   -0.53871E-05  1392   0.501E-02
   1 F= -.45006210E+03 E0= -.45006210E+03  d E =-.595116E-12
the core state eigenenergies are
   1-  1s  -3982.4914  2s   -419.2159  2p   -339.9604

       N       E                     dE             d eps       ncg     rms          rms(c)
DAV:  21    -0.617112067116E+03    0.40684E-04   -0.37124E-05  1320   0.300E-02    0.202E-01
DAV:  22    -0.617112055646E+03    0.11470E-04   -0.20593E-04  2296   0.455E-02
   1 F= -.61711206E+03 E0= -.61711206E+03  d E =-.396218E-36
```

VASP's list of core levels for the supercell without the hole has it at -339.9604 eV. So the hole adds (-617.112) − (-450.062) + (-339.960) + 0.621 = -506.390 eV to the level's depth.

A hole in Br1's 3d shell, on a 2×2×2 mesh. The settings with the hole are below, and then the last cycles without it and with it.

```
ENCUT = 450
LREAL = Auto
NBANDS = 129
ISMEAR = 0
SIGMA = 0.03
METAGGA = R2SCAN
ICORELEVEL = 2
CLNT = 2
CLN = 3
CLL = 2
CLZ = 1
NELECT = 242.0

       N       E                     dE             d eps       ncg     rms          rms(c)
DAV:   7    -0.445114972016E+03    0.55355E-04   -0.70492E-05  1336   0.569E-02    0.190E-02
DAV:   8    -0.445114992613E+03   -0.20598E-04   -0.37961E-05  1226   0.249E-02
   1 F= -.44511499E+03 E0= -.44511499E+03  d E =-.129064E-13
the core state eigenenergies are
  12-  1s -13386.3149  2s  -1751.8328  2p  -1548.8398  3s   -241.9741  3p   -176.6236
       3d    -68.0415

       N       E                     dE             d eps       ncg     rms          rms(c)
DAV:  11    -0.511286588169E+03   -0.34268E-03   -0.18829E-03  3192   0.149E-01    0.977E-02
DAV:  12    -0.511286591347E+03   -0.31776E-05   -0.10307E-04  1576   0.536E-02
   1 F= -.51128659E+03 E0= -.51128659E+03  d E =-.899137E-22
```

VASP's list of core levels for the supercell without the hole has it at -68.0415 eV. So the hole adds (-511.287) − (-445.115) + (-68.041) + 0.621 = -133.593 eV to the level's depth.

| Site | Depth (eV) | Hole taken from | What it adds (eV) | Sum (eV) |
| --- | --- | --- | --- | --- |
| Ca1 | 339.499 | Ca1 | -506.390 | -166.891 |
| Br1 | 67.503 | Br1 | -133.593 | -66.090 |

### Shifts

The mean of O's sums in O2, weighted by atoms, is -121.490 eV. So O1's line lies at -124.282 − (-121.490) = -2.79 eV from it. The column without the hole is the same difference of the depths alone, and the error bar is how much that changes in LAK.

| Element | Reference | Mean of its sums (eV) |
| --- | --- | --- |
| O | O2 | -121.490 |
| Ca | CaGaBrO2 | -167.725 |
| Ga | CaGaBrO2 | -356.874 |
| Br | CaGaBrO2 | -66.218 |

| Line | Phase | Site | Atoms | Reference | Shift (eV) | That shell's level, without the hole (eV) | Own hole |
| --- | --- | --- | --- | --- | --- | --- | --- |
| O 1s | S15 | O1 | 1 | O2 | -2.79 ± 0.79 | +0.11 | no |
| O 1s | S15 | O2 | 1 | O2 | -3.03 ± 0.80 | -0.12 | no |
| O 1s | S15 | O3 | 1 | O2 | -2.06 ± 0.82 | +0.84 | no |
| O 1s | S15 | O4 | 1 | O2 | -2.85 ± 0.80 | +0.05 | no |
| O 1s | S15 | O5 | 1 | O2 | -2.87 ± 0.79 | +0.03 | no |
| O 1s | S15 | O6 | 1 | O2 | -2.83 ± 0.79 | +0.07 | no |
| O 1s | S15 | O7 | 1 | O2 | -2.73 ± 0.80 | +0.17 | no |
| O 1s | S15 | O8 | 1 | O2 | -2.96 ± 0.79 | -0.06 | no |
| O 1s | S15 | O9 | 1 | O2 | -2.86 ± 0.80 | +0.04 | no |
| O 1s | S15 | O10 | 1 | O2 | -1.98 ± 0.82 | +0.92 | no |
| O 1s | S15 | O11 | 1 | O2 | -2.78 ± 0.80 | +0.12 | no |
| O 1s | S15 | O12 | 1 | O2 | -3.01 ± 0.80 | -0.11 | no |
| O 1s | S15 | O13 | 1 | O2 | -2.97 ± 0.80 | -0.07 | no |
| O 1s | S15 | O14 | 1 | O2 | -2.71 ± 0.80 | +0.19 | no |
| O 1s | S15 | O15 | 1 | O2 | -2.87 ± 0.79 | +0.03 | no |
| O 1s | S15 | O16 | 1 | O2 | -2.83 ± 0.79 | +0.07 | no |
| O 1s | S15 | O17 | 1 | O2 | -5.97 ± 0.94 | -3.55 | no |
| O 1s | S15 | O18 | 1 | O2 | -6.90 ± 0.97 | -4.47 | no |
| O 1s | S15 | O19 | 1 | O2 | -5.97 ± 0.94 | -3.54 | no |
| O 1s | S15 | O20 | 1 | O2 | -6.91 ± 0.97 | -4.48 | yes |
| O 1s | S15 | O21 | 1 | O2 | -2.79 ± 0.79 | +0.11 | no |
| O 1s | S15 | O22 | 1 | O2 | -3.03 ± 0.80 | -0.13 | no |
| O 1s | S15 | O23 | 1 | O2 | -2.07 ± 0.82 | +0.83 | no |
| O 1s | S15 | O24 | 1 | O2 | -2.85 ± 0.80 | +0.05 | no |
| O 1s | S15 | O25 | 1 | O2 | -2.87 ± 0.79 | +0.03 | no |
| O 1s | S15 | O26 | 1 | O2 | -2.82 ± 0.79 | +0.08 | no |
| O 1s | S15 | O27 | 1 | O2 | -2.73 ± 0.80 | +0.17 | no |
| O 1s | S15 | O28 | 1 | O2 | -2.96 ± 0.79 | -0.06 | no |
| O 1s | S15 | O29 | 1 | O2 | -2.86 ± 0.80 | +0.04 | no |
| O 1s | S15 | O30 | 1 | O2 | -1.99 ± 0.82 | +0.91 | no |
| O 1s | S15 | O31 | 1 | O2 | -2.78 ± 0.79 | +0.12 | no |
| O 1s | S15 | O32 | 1 | O2 | -3.02 ± 0.80 | -0.12 | no |
| O 1s | S15 | O33 | 1 | O2 | -2.97 ± 0.80 | -0.07 | no |
| O 1s | S15 | O34 | 1 | O2 | -2.72 ± 0.80 | +0.18 | no |
| O 1s | S15 | O35 | 1 | O2 | -2.87 ± 0.79 | +0.03 | yes |
| O 1s | S15 | O36 | 1 | O2 | -2.82 ± 0.79 | +0.08 | no |
| O 1s | S15 | O37 | 1 | O2 | -5.97 ± 0.94 | -3.55 | no |
| O 1s | S15 | O38 | 1 | O2 | -6.90 ± 0.97 | -4.48 | no |
| O 1s | S15 | O39 | 1 | O2 | -5.97 ± 0.94 | -3.55 | no |
| O 1s | S15 | O40 | 1 | O2 | -6.91 ± 0.97 | -4.48 | no |
| O 1s | O2 | O1 | 2 | O2 | +0.00 ± <0.01 | +0.00 | no |
| O 1s | O2 | O2 | 2 | O2 | +0.00 ± <0.01 | +0.00 | yes |
| O 1s | CaGaBrO2 | O1 | 2 | O2 | -6.50 ± 1.53 | -3.85 | yes |
| O 1s | CaGaBrO2 | O2 | 2 | O2 | -6.64 ± 1.51 | -4.10 | yes |
| Ca 2p | S15 | Ca1 | 1 | CaGaBrO2 | +0.31 ± 0.06 | +0.34 | no |
| Ca 2p | S15 | Ca2 | 1 | CaGaBrO2 | +0.53 ± 0.06 | +0.49 | no |
| Ca 2p | S15 | Ca3 | 1 | CaGaBrO2 | +0.30 ± 0.05 | +0.26 | no |
| Ca 2p | S15 | Ca4 | 1 | CaGaBrO2 | +0.52 ± 0.06 | +0.48 | no |
| Ca 2p | S15 | Ca5 | 1 | CaGaBrO2 | +0.32 ± 0.06 | +0.35 | yes |
| Ca 2p | S15 | Ca6 | 1 | CaGaBrO2 | +0.53 ± 0.06 | +0.49 | no |
| Ca 2p | S15 | Ca7 | 1 | CaGaBrO2 | +0.31 ± 0.05 | +0.27 | no |
| Ca 2p | S15 | Ca8 | 1 | CaGaBrO2 | +0.52 ± 0.06 | +0.47 | yes |
| Ca 2p | CaBr2 | Ca1 | 1 | CaGaBrO2 | +0.83 ± 0.03 | +1.05 | yes |
| Ga 2p | S15 | Ga1 | 1 | CaGaBrO2 | +0.45 ± 0.01 | +0.44 | no |
| Ga 2p | S15 | Ga2 | 1 | CaGaBrO2 | +0.45 ± 0.01 | +0.44 | no |
| Ga 2p | S15 | Ga3 | 1 | CaGaBrO2 | +0.45 ± 0.01 | +0.44 | no |
| Ga 2p | S15 | Ga4 | 1 | CaGaBrO2 | +0.45 ± 0.01 | +0.44 | yes |
| Br 3d | S15 | Br1 | 1 | CaGaBrO2 | +0.53 ± 0.09 | +0.34 | no |
| Br 3d | S15 | Br2 | 1 | CaGaBrO2 | +0.27 ± 0.05 | +0.11 | no |
| Br 3d | S15 | Br3 | 1 | CaGaBrO2 | -0.11 ± 0.04 | -0.28 | no |
| Br 3d | S15 | Br4 | 1 | CaGaBrO2 | -0.13 ± 0.04 | -0.30 | no |
| Br 3d | S15 | Br5 | 1 | CaGaBrO2 | +0.55 ± 0.08 | +0.35 | yes |
| Br 3d | S15 | Br6 | 1 | CaGaBrO2 | +0.18 ± 0.06 | +0.02 | no |
| Br 3d | S15 | Br7 | 1 | CaGaBrO2 | +0.53 ± 0.09 | +0.33 | no |
| Br 3d | S15 | Br8 | 1 | CaGaBrO2 | +0.27 ± 0.05 | +0.10 | no |
| Br 3d | S15 | Br9 | 1 | CaGaBrO2 | -0.12 ± 0.03 | -0.28 | no |
| Br 3d | S15 | Br10 | 1 | CaGaBrO2 | -0.13 ± 0.04 | -0.29 | no |
| Br 3d | S15 | Br11 | 1 | CaGaBrO2 | +0.55 ± 0.08 | +0.35 | no |
| Br 3d | S15 | Br12 | 1 | CaGaBrO2 | +0.19 ± 0.06 | +0.02 | yes |
| Br 3d | CaBr2 | Br1 | 2 | CaGaBrO2 | +0.13 ± 0.03 | +0.04 | yes |

Where a hole closes the gap in one of two crystals that are compared, that crystal's correction for images is added to the ± of that line's shifts and spacings, and where it does in both, the difference between their corrections is.

The spacing of two elements' lines needs no valence top, and no correction for images while both holes stay compact, so its change from a competing phase is the surer mark. Its error bar is how much the same change, taken from the depths alone, differs in LAK.

| Lines | Phase | Competing phase | Difference of the mean sums (eV) | The same in the competing phase (eV) | Change (eV) |
| --- | --- | --- | --- | --- | --- |
| Ca 2p − O 1s | S15 | CaGaBrO2 | -42.322 | -39.664 | -2.66 ± 0.67 |
| Ga 2p − O 1s | S15 | CaGaBrO2 | -231.437 | -228.812 | -2.63 ± 0.72 |
| Br 3d − O 1s | S15 | CaGaBrO2 | 58.983 | 61.844 | -2.86 ± 0.67 |
| Ga 2p − Ca 2p | S15 | CaGaBrO2 | -189.115 | -189.148 | +0.03 ± 0.05 |
| Br 3d − Ca 2p | S15 | CaGaBrO2 | 101.305 | 101.508 | -0.20 ± <0.01 |
| Br 3d − Ca 2p | S15 | CaBr2 | 101.305 | 100.801 | +0.50 ± 0.01 |
| Br 3d − Ga 2p | S15 | CaGaBrO2 | 290.420 | 290.656 | -0.24 ± 0.05 |

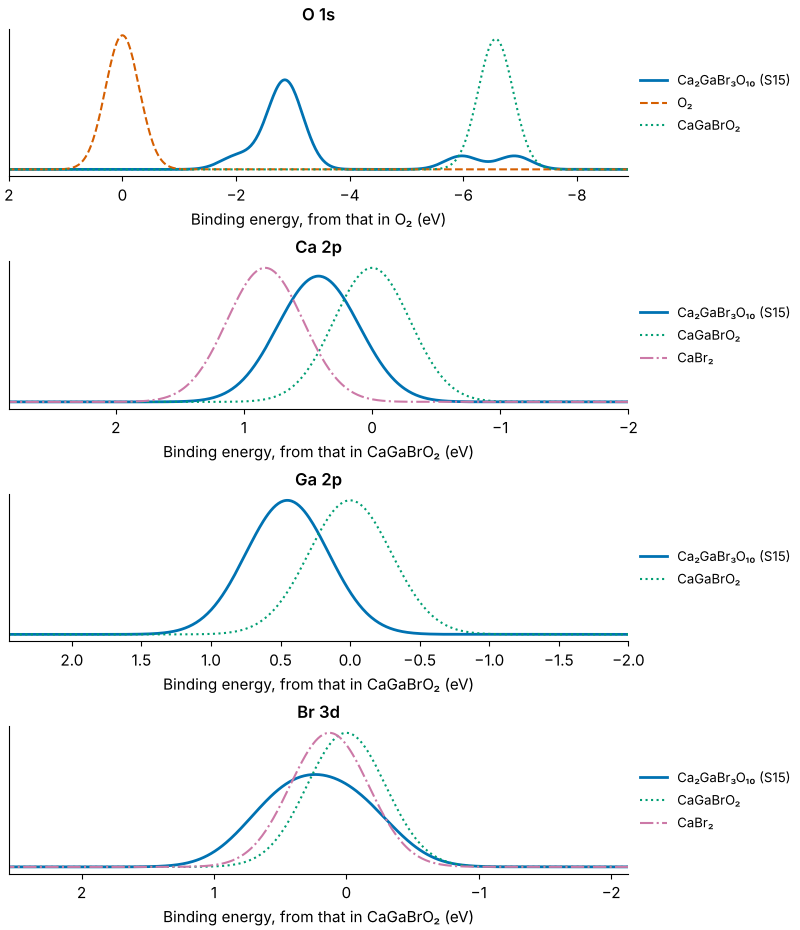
The core-level photoemission lines of Ca2GaBr3O10 (S15) and of its competing phases, with a core hole, in r²SCAN. Each crystal's energies are counted from its own valence top, or Fermi level if it has no gap, so unless both are metals, an offset between two crystals' lines includes the difference between those zeros. Each panel's zero is the mean line of the phase that its axis names. Lines are drawn 0.7 eV wide, without spin–orbit partners or satellites.

### Wall times

Each is the whole time from the start to the converged result. Like runs can differ several times over from one machine to another.

```
VASP, r²SCAN, core levels, Ca2GaBr3O10 (S15), 64 atoms, 500 eV, 3×3×2 k-points: 34.0 min on 60 virtual CPU cores (Intel(R) Xeon(R) Processor)
VASP, LAK, core levels, Ca2GaBr3O10 (S15), 64 atoms, 500 eV, 3×3×2 k-points: 36.7 min on 60 virtual CPU cores (AMD EPYC)
VASP, r²SCAN, permittivity, Ca2GaBr3O10 (S15), 64 atoms, 450 eV, 4×3×2 k-points: 61.6 min on 30 virtual CPU cores (AMD EPYC)
VASP, r²SCAN, ground state, a hole in O20's 1s and its K edge, Ca2GaBr3O10 (S15), 128 atoms, 450 eV, 2×2×1 k-points, then 1920 bands on 3×2×2: 64.4 min on 60 virtual CPU cores (AMD EPYC)
VASP, r²SCAN, ground state, a hole in O35's 1s and its K edge, Ca2GaBr3O10 (S15), 128 atoms, 450 eV, 2×2×1 k-points, then 1920 bands on 3×2×2: 62.3 min on 60 virtual CPU cores (AMD EPYC)
VASP, r²SCAN, ground state and a hole in Ca5's 2p, Ca2GaBr3O10 (S15), 128 atoms, 450 eV, 2×2×1 k-points: 45.1 min on 16 virtual CPU cores (AMD EPYC)
VASP, r²SCAN, ground state and a hole in Ca8's 2p, Ca2GaBr3O10 (S15), 128 atoms, 450 eV, 2×2×1 k-points: 213.9 min on 16 virtual CPU cores (Intel(R) Xeon(R) Processor @ 2.80GHz)
VASP, r²SCAN, ground state and a hole in Ga4's 2p, Ca2GaBr3O10 (S15), 128 atoms, 450 eV, 2×2×1 k-points: 102.4 min on 16 virtual CPU cores (AMD EPYC)
VASP, r²SCAN, ground state and a hole in Br5's 3d, Ca2GaBr3O10 (S15), 128 atoms, 450 eV, 2×2×1 k-points: 64.8 min on 16 virtual CPU cores (AMD EPYC)
VASP, r²SCAN, ground state and a hole in Br12's 3d, Ca2GaBr3O10 (S15), 128 atoms, 450 eV, 2×2×1 k-points: 47.2 min on 16 virtual CPU cores (AMD EPYC)
VASP, r²SCAN, core levels, O2, 4 atoms, 500 eV, 8×7×4 k-points: 0.45 min on 16 virtual CPU cores (AMD EPYC)
VASP, LAK, core levels, O2, 4 atoms, 500 eV, 8×7×4 k-points: 1.1 min on 16 virtual CPU cores (AMD EPYC)
VASP, r²SCAN, permittivity, O2, 4 atoms, 450 eV, 9×8×5 k-points: 1.1 min on 16 virtual CPU cores (AMD EPYC)
VASP, r²SCAN, ground state, a hole in O2's 1s and its K edge, O2, 32 atoms, 450 eV, 3×3×2 k-points, then 416 bands on 4×4×3: 11.9 min on 16 virtual CPU cores (AMD EPYC)
VASP, r²SCAN, core levels, CaGaBrO2, 10 atoms, 500 eV, 7×5×3 k-points: 0.63 min on 16 virtual CPU cores (AMD EPYC)
VASP, LAK, core levels, CaGaBrO2, 10 atoms, 500 eV, 7×5×3 k-points: 1.7 min on 16 virtual CPU cores (AMD EPYC)
VASP, r²SCAN, permittivity, CaGaBrO2, 10 atoms, 450 eV, 6×4×3 k-points: 1.7 min on 16 virtual CPU cores (AMD EPYC)
VASP, r²SCAN, ground state, a hole in O1's 1s and its K edge, CaGaBrO2, 50 atoms, 450 eV, 2×2×2 k-points, then 624 bands on 3×3×3: 28.1 min on 16 virtual CPU cores (AMD EPYC)
VASP, r²SCAN, ground state, a hole in O2's 1s and its K edge, CaGaBrO2, 50 atoms, 450 eV, 2×2×2 k-points, then 624 bands on 3×3×3: 17.3 min on 16 virtual CPU cores (AMD EPYC)
VASP, r²SCAN, ground state and a hole in Ca1's 2p, CaGaBrO2, 50 atoms, 450 eV, 2×2×2 k-points: 5.0 min on 16 virtual CPU cores (AMD EPYC)
VASP, r²SCAN, ground state and a hole in Ga1's 2p, CaGaBrO2, 50 atoms, 450 eV, 2×2×2 k-points: 3.8 min on 16 virtual CPU cores (AMD EPYC)
VASP, r²SCAN, ground state and a hole in Br1's 3d, CaGaBrO2, 50 atoms, 450 eV, 2×2×2 k-points: 7.8 min on 16 virtual CPU cores (AMD EPYC)
VASP, r²SCAN, core levels, CaBr2, 3 atoms, 500 eV, 7×7×4 k-points: 0.33 min on 16 virtual CPU cores (Intel(R) Xeon(R) Processor)
VASP, LAK, core levels, CaBr2, 3 atoms, 500 eV, 7×7×4 k-points: 0.45 min on 16 virtual CPU cores (Intel(R) Xeon(R) Processor)
VASP, r²SCAN, permittivity, CaBr2, 3 atoms, 450 eV, 6×6×4 k-points: 0.57 min on 16 virtual CPU cores (AMD EPYC)
VASP, r²SCAN, ground state and a hole in Ca1's 2p, CaBr2, 33 atoms, 450 eV, 2×2×2 k-points: 4.7 min on 16 virtual CPU cores (AMD EPYC)
VASP, r²SCAN, ground state and a hole in Br1's 3d, CaBr2, 33 atoms, 450 eV, 2×2×2 k-points: 2.4 min on 16 virtual CPU cores (AMD EPYC)
```

## Valence photoemission of Ca2GaBr3O10, polymorph S15

An X-ray ejects a valence electron from close to a nucleus, where its orbital is much as in the free atom. So the spectrum is the density of filled states, with each element's s, p, d and f parts weighted by that atomic shell's cross-section: I(E) = Σ (σ/s) × D(E), with s the share that is explained below. The weights fall at different rates as the photons harden, so two photon energies tell the orbitals apart.

The states are from r²SCAN, at a cutoff of 500 eV, on the structure that r²SCAN+rVV10 relaxed, and are repeated in LAK, a meta-GGA of another design, for an error bar. Their energies are Kohn–Sham levels, which put localised bands at too small a binding energy. Spin–orbit splitting, satellites, lifetimes and the angle of emission are left out. Spectra are broadened to 0.6 eV at half height.

A cross-section is for a whole electron, while D(E) counts only the part of each state that lies inside the atoms' spheres. So each cross-section is divided by the share of the free atom's orbital that lies inside the same sphere. That is rough where the share is small, as for a cation's empty outer shells.

Nothing bound by more than 34 eV is shown.

Polymorph S15 has the space group P1 and 64 atoms in its cell.

Spins in S15 are parallel (ferromagnetic), as relaxed, which need not be the lowest order; in O2 are parallel (ferromagnetic), as relaxed, which need not be the lowest order. No phase here has a Hubbard U.

For reference, O2, CaGaBrO2 and CaBr2 are relaxed in the same way and put through the same calculation. They made up the lowest mixture of competing phases at 0 K in the learned potential of the structure search. DFT may favour another mixture, so a sample that split could hold other phases, with other spectra.

The cross-sections are calculated for free atoms in their ground configurations, in the Hartree–Fock–Slater model, without relativity. For each electron of a shell l they are σ = (4π²αω/3)[l R(l − 1)² + (l + 1) R(l + 1)²]/(2l + 1), with R the radial dipole integral to the continuum. Each orbital is given the cross-section of the element's outermost shell of that kind. Where the filled s or p shell beneath is in the valence too, states within 6 eV of that deep band's peak are given the deep shell's cross-section instead. A d or f part with no such shell in the valence is mostly the neighbours' tails, and gets no weight.

| Shell | Level in the free atom (eV) | Barns per electron at 1.5 keV | Barns per electron at 6 keV | Radius set for the sphere (Å) | Share inside it |
| --- | --- | --- | --- | --- | --- |
| O 2s | -29.2 | 934 | 18.3 | 0.85 | 0.85 |
| O 2p | -14.2 | 63.5 | 0.31 | 0.85 | 0.778 |
| Ca 4s | -5.4 | 179 | 7.33 | 1.45 | 0.208 |
| Ca 4p | -3.1 | 40.2 | 0.508 | 1.45 | 0.0626 |
| Ca 3p | -33.8 | 1120 | 13.9 | 1.45 | 0.99 |
| Ca 3d | -5.7 | 32.7 | 0.0921 | 1.45 | 0.853 |
| Ga 4s | -11.4 | 585 | 32.7 | 1.22 | 0.576 |
| Ga 4p | -4.9 | 236 | 5.33 | 1.22 | 0.267 |
| Ga 3d | -27.8 | 1440 | 7.24 | 1.22 | 0.994 |
| Br 4s | -23.4 | 1240 | 75.1 | 1.2 | 0.854 |
| Br 4p | -11.2 | 868 | 23.5 | 1.2 | 0.684 |

### Ca2GaBr3O10, polymorph S15

In r²SCAN, on a 4×3×2 mesh, the highest filled level is at -0.3115 eV. The settings and the last cycles are below, and then, as a sample of VASP's projections, those of the highest filled band of spin up at the first k-point. The atoms are 40 O, 8 Ca, 4 Ga, 12 Br, in that order.

```
ENCUT = 500
ISMEAR = 0
SIGMA = 0.03
ISPIN = 2
METAGGA = R2SCAN
LORBIT = 1
RWIGS = 0.85 1.45 1.22 1.2

       N       E                     dE             d eps       ncg     rms          rms(c)
DAV:  23    -0.615776847801E+03    0.16346E-03   -0.24365E-03 27345   0.178E-01    0.570E-02
DAV:  24    -0.615776856364E+03   -0.85626E-05   -0.39231E-04 22305   0.594E-02
   1 F= -.61577686E+03 E0= -.61577686E+03  d E =-.756967E-18  mag=    32.0000

band   244 # energy   -0.31235001 # occ.  1.00000000
ion      s     py     pz     px    dxy    dyz    dz2    dxz  x2-y2    tot
    1  0.000  0.001  0.001  0.000  0.000  0.000  0.000  0.000  0.000  0.001
    2  0.000  0.040  0.000  0.014  0.000  0.000  0.000  0.000  0.000  0.054
    3  0.000  0.000  0.000  0.000  0.000  0.000  0.000  0.000  0.000  0.000
    4  0.000  0.001  0.000  0.000  0.000  0.000  0.000  0.000  0.000  0.001
    5  0.000  0.002  0.000  0.000  0.000  0.000  0.000  0.000  0.000  0.003
    6  0.000  0.001  0.000  0.000  0.000  0.000  0.000  0.000  0.000  0.001
    7  0.000  0.000  0.000  0.000  0.000  0.000  0.000  0.000  0.000  0.000
    8  0.000  0.002  0.002  0.030  0.000  0.000  0.000  0.000  0.000  0.035
    9  0.000  0.001  0.000  0.000  0.000  0.000  0.000  0.000  0.000  0.001
   10  0.000  0.000  0.000  0.000  0.000  0.000  0.000  0.000  0.000  0.000
   11  0.000  0.001  0.001  0.000  0.000  0.000  0.000  0.000  0.000  0.002
   12  0.000  0.042  0.000  0.016  0.000  0.000  0.000  0.000  0.000  0.058
   13  0.000  0.002  0.002  0.028  0.000  0.000  0.000  0.000  0.000  0.032
   14  0.000  0.000  0.000  0.000  0.000  0.000  0.000  0.000  0.000  0.000
   15  0.000  0.003  0.000  0.000  0.000  0.000  0.000  0.000  0.000  0.003
   16  0.000  0.001  0.000  0.000  0.000  0.000  0.000  0.000  0.000  0.001
   17  0.000  0.001  0.001  0.000  0.000  0.000  0.000  0.000  0.000  0.002
   18  0.000  0.016  0.008  0.001  0.000  0.000  0.000  0.000  0.000  0.026
   19  0.000  0.001  0.001  0.000  0.000  0.000  0.000  0.000  0.000  0.002
   20  0.000  0.021  0.014  0.002  0.000  0.000  0.000  0.000  0.000  0.037
   21  0.000  0.000  0.001  0.000  0.000  0.000  0.000  0.000  0.000  0.001
   22  0.000  0.031  0.001  0.015  0.000  0.000  0.000  0.000  0.000  0.047
   23  0.000  0.000  0.000  0.000  0.000  0.000  0.000  0.000  0.000  0.000
   24  0.000  0.001  0.000  0.000  0.000  0.000  0.000  0.000  0.000  0.001
   25  0.000  0.003  0.000  0.000  0.000  0.000  0.000  0.000  0.000  0.003
   26  0.000  0.001  0.000  0.000  0.000  0.000  0.000  0.000  0.000  0.002
   27  0.000  0.000  0.000  0.000  0.000  0.000  0.000  0.000  0.000  0.000
   28  0.000  0.002  0.002  0.029  0.000  0.000  0.000  0.000  0.000  0.034
   29  0.000  0.001  0.000  0.000  0.000  0.000  0.000  0.000  0.000  0.001
   30  0.000  0.000  0.000  0.000  0.000  0.000  0.000  0.000  0.000  0.000
   31  0.000  0.000  0.001  0.001  0.000  0.000  0.000  0.000  0.000  0.002
   32  0.000  0.032  0.000  0.017  0.000  0.000  0.000  0.000  0.000  0.050
   33  0.000  0.002  0.001  0.026  0.000  0.000  0.000  0.000  0.000  0.030
   34  0.000  0.000  0.000  0.000  0.000  0.000  0.000  0.000  0.000  0.000
   35  0.000  0.003  0.000  0.000  0.000  0.000  0.000  0.000  0.000  0.003
   36  0.000  0.001  0.000  0.000  0.000  0.000  0.000  0.000  0.000  0.001
   37  0.000  0.001  0.000  0.000  0.000  0.000  0.000  0.000  0.000  0.001
   38  0.000  0.021  0.013  0.002  0.000  0.000  0.000  0.000  0.000  0.036
   39  0.000  0.001  0.001  0.000  0.000  0.000  0.000  0.000  0.000  0.002
   40  0.000  0.021  0.011  0.002  0.000  0.000  0.000  0.000  0.000  0.034
   41  0.000  0.000  0.001  0.000  0.000  0.000  0.000  0.000  0.000  0.001
   42  0.000  0.000  0.000  0.000  0.000  0.000  0.000  0.000  0.000  0.001
   43  0.000  0.000  0.000  0.000  0.000  0.000  0.000  0.000  0.000  0.002
   44  0.000  0.000  0.000  0.000  0.000  0.000  0.000  0.000  0.000  0.001
   45  0.000  0.000  0.000  0.000  0.000  0.000  0.000  0.000  0.000  0.001
   46  0.000  0.000  0.000  0.000  0.000  0.000  0.000  0.000  0.000  0.001
   47  0.000  0.000  0.000  0.000  0.000  0.000  0.000  0.000  0.000  0.002
   48  0.000  0.000  0.000  0.000  0.000  0.000  0.000  0.000  0.000  0.001
   49  0.000  0.000  0.000  0.000  0.000  0.000  0.000  0.000  0.000  0.001
   50  0.000  0.000  0.000  0.000  0.000  0.000  0.000  0.000  0.000  0.001
   51  0.000  0.000  0.000  0.000  0.000  0.000  0.000  0.000  0.001  0.001
   52  0.000  0.000  0.000  0.000  0.000  0.000  0.000  0.000  0.000  0.001
   53  0.000  0.000  0.001  0.001  0.000  0.000  0.000  0.000  0.000  0.002
   54  0.000  0.004  0.003  0.000  0.000  0.000  0.000  0.000  0.000  0.007
   55  0.000  0.021  0.023  0.000  0.000  0.000  0.000  0.000  0.000  0.044
   56  0.000  0.011  0.020  0.007  0.000  0.000  0.000  0.000  0.000  0.039
   57  0.000  0.001  0.002  0.000  0.000  0.000  0.000  0.000  0.000  0.003
   58  0.000  0.015  0.000  0.001  0.000  0.000  0.000  0.000  0.000  0.016
   59  0.000  0.000  0.002  0.001  0.000  0.000  0.000  0.000  0.000  0.003
   60  0.000  0.005  0.003  0.000  0.000  0.000  0.000  0.000  0.000  0.008
   61  0.000  0.017  0.021  0.000  0.000  0.000  0.000  0.000  0.000  0.038
   62  0.000  0.012  0.010  0.005  0.000  0.000  0.000  0.000  0.000  0.027
   63  0.000  0.000  0.001  0.000  0.000  0.000  0.000  0.000  0.000  0.002
   64  0.000  0.016  0.000  0.002  0.000  0.000  0.000  0.000  0.000  0.018
tot    0.002  0.360  0.153  0.202  0.002  0.002  0.001  0.002  0.004  0.729
```

In LAK, on a 4×3×2 mesh, the highest filled level is at -0.2872 eV. The settings and the last cycles are below, and then, as a sample of VASP's projections, those of the highest filled band of spin up at the first k-point. The atoms are 40 O, 8 Ca, 4 Ga, 12 Br, in that order.

```
ENCUT = 500
ISMEAR = 0
SIGMA = 0.03
ISPIN = 2
METAGGA = LAK
LORBIT = 1
RWIGS = 0.85 1.45 1.22 1.2

       N       E                     dE             d eps       ncg     rms          rms(c)
DAV:  22    -0.248115459557E+02   -0.17083E-03   -0.46642E-04 22215   0.767E-02    0.399E-02
DAV:  23    -0.248115089885E+02    0.36967E-04   -0.11370E-04 17880   0.439E-02
   1 F= -.24811509E+02 E0= -.24811509E+02  d E =-.840199E-36  mag=    32.0000

band   244 # energy   -0.30194354 # occ.  1.00000000
ion      s     py     pz     px    dxy    dyz    dz2    dxz  x2-y2    tot
    1  0.000  0.000  0.001  0.000  0.000  0.000  0.000  0.000  0.000  0.001
    2  0.000  0.031  0.000  0.010  0.000  0.000  0.000  0.000  0.000  0.042
    3  0.000  0.000  0.000  0.000  0.000  0.000  0.000  0.000  0.000  0.000
    4  0.000  0.001  0.000  0.000  0.000  0.000  0.000  0.000  0.000  0.001
    5  0.000  0.002  0.000  0.000  0.000  0.000  0.000  0.000  0.000  0.002
    6  0.000  0.001  0.000  0.000  0.000  0.000  0.000  0.000  0.000  0.001
    7  0.000  0.000  0.000  0.000  0.000  0.000  0.000  0.000  0.000  0.000
    8  0.000  0.002  0.001  0.025  0.000  0.000  0.000  0.000  0.000  0.029
    9  0.000  0.001  0.000  0.000  0.000  0.000  0.000  0.000  0.000  0.001
   10  0.000  0.000  0.000  0.000  0.000  0.000  0.000  0.000  0.000  0.000
   11  0.000  0.001  0.001  0.000  0.000  0.000  0.000  0.000  0.000  0.002
   12  0.000  0.033  0.000  0.013  0.000  0.000  0.000  0.000  0.000  0.046
   13  0.000  0.002  0.001  0.023  0.000  0.000  0.000  0.000  0.000  0.026
   14  0.000  0.000  0.000  0.000  0.000  0.000  0.000  0.000  0.000  0.000
   15  0.000  0.002  0.000  0.000  0.000  0.000  0.000  0.000  0.000  0.002
   16  0.000  0.000  0.000  0.000  0.000  0.000  0.000  0.000  0.000  0.001
   17  0.000  0.001  0.001  0.001  0.000  0.000  0.000  0.000  0.000  0.002
   18  0.000  0.022  0.010  0.002  0.000  0.000  0.000  0.000  0.000  0.034
   19  0.000  0.002  0.001  0.000  0.000  0.000  0.000  0.000  0.000  0.002
   20  0.000  0.029  0.019  0.003  0.000  0.000  0.000  0.000  0.000  0.051
   21  0.000  0.000  0.001  0.000  0.000  0.000  0.000  0.000  0.000  0.001
   22  0.000  0.023  0.001  0.010  0.000  0.000  0.000  0.000  0.000  0.034
   23  0.000  0.000  0.000  0.000  0.000  0.000  0.000  0.000  0.000  0.000
   24  0.000  0.001  0.000  0.000  0.000  0.000  0.000  0.000  0.000  0.001
   25  0.000  0.002  0.000  0.000  0.000  0.000  0.000  0.000  0.000  0.002
   26  0.000  0.001  0.000  0.000  0.000  0.000  0.000  0.000  0.000  0.001
   27  0.000  0.000  0.000  0.000  0.000  0.000  0.000  0.000  0.000  0.000
   28  0.000  0.002  0.001  0.024  0.000  0.000  0.000  0.000  0.000  0.027
   29  0.000  0.000  0.000  0.000  0.000  0.000  0.000  0.000  0.000  0.001
   30  0.000  0.000  0.000  0.000  0.000  0.000  0.000  0.000  0.000  0.000
   31  0.000  0.000  0.001  0.000  0.000  0.000  0.000  0.000  0.000  0.002
   32  0.000  0.023  0.000  0.012  0.000  0.000  0.000  0.000  0.000  0.036
   33  0.000  0.002  0.001  0.020  0.000  0.000  0.000  0.000  0.000  0.024
   34  0.000  0.000  0.000  0.000  0.000  0.000  0.000  0.000  0.000  0.000
   35  0.000  0.002  0.000  0.000  0.000  0.000  0.000  0.000  0.000  0.003
   36  0.000  0.001  0.000  0.000  0.000  0.000  0.000  0.000  0.000  0.001
   37  0.000  0.001  0.000  0.001  0.000  0.000  0.000  0.000  0.000  0.002
   38  0.000  0.028  0.017  0.003  0.000  0.000  0.000  0.000  0.000  0.048
   39  0.000  0.002  0.001  0.000  0.000  0.000  0.000  0.000  0.000  0.002
   40  0.000  0.027  0.014  0.003  0.000  0.000  0.000  0.000  0.000  0.044
   41  0.000  0.000  0.001  0.000  0.000  0.000  0.000  0.000  0.000  0.002
   42  0.000  0.000  0.000  0.000  0.000  0.000  0.000  0.000  0.000  0.001
   43  0.000  0.000  0.000  0.000  0.000  0.000  0.000  0.000  0.000  0.002
   44  0.000  0.000  0.000  0.000  0.000  0.000  0.000  0.000  0.000  0.001
   45  0.000  0.000  0.001  0.000  0.000  0.000  0.000  0.000  0.000  0.002
   46  0.000  0.000  0.000  0.000  0.000  0.000  0.000  0.000  0.000  0.001
   47  0.000  0.000  0.001  0.000  0.000  0.000  0.000  0.000  0.001  0.003
   48  0.000  0.000  0.000  0.000  0.000  0.000  0.000  0.000  0.000  0.001
   49  0.000  0.000  0.000  0.000  0.000  0.000  0.000  0.000  0.001  0.002
   50  0.000  0.000  0.000  0.000  0.001  0.000  0.000  0.000  0.000  0.001
   51  0.000  0.000  0.000  0.000  0.000  0.000  0.000  0.000  0.001  0.001
   52  0.000  0.000  0.000  0.000  0.001  0.000  0.000  0.000  0.000  0.001
   53  0.000  0.000  0.001  0.001  0.000  0.000  0.000  0.000  0.000  0.002
   54  0.000  0.004  0.003  0.000  0.000  0.000  0.000  0.000  0.000  0.007
   55  0.000  0.022  0.026  0.000  0.000  0.000  0.000  0.000  0.000  0.049
   56  0.000  0.011  0.022  0.008  0.000  0.000  0.000  0.000  0.000  0.041
   57  0.000  0.001  0.002  0.000  0.000  0.000  0.000  0.000  0.000  0.003
   58  0.000  0.020  0.000  0.002  0.000  0.000  0.000  0.000  0.000  0.021
   59  0.000  0.000  0.002  0.001  0.000  0.000  0.000  0.000  0.000  0.004
   60  0.000  0.005  0.002  0.000  0.000  0.000  0.000  0.000  0.000  0.007
   61  0.000  0.017  0.022  0.000  0.000  0.000  0.000  0.000  0.000  0.039
   62  0.000  0.012  0.011  0.006  0.000  0.000  0.000  0.000  0.000  0.028
   63  0.000  0.000  0.002  0.000  0.000  0.000  0.000  0.000  0.000  0.002
   64  0.000  0.021  0.000  0.002  0.000  0.000  0.000  0.000  0.000  0.024
tot    0.003  0.360  0.171  0.171  0.003  0.002  0.002  0.002  0.004  0.717
```

The filled states of r²SCAN, per eV and atom, summed from VASP's projections with a Gaussian of standard deviation 0.15 eV, and the two spectra in barns per eV and atom, are below. Rows with next to no filled states are left out.

| Binding energy (eV) | O s | O p | O d | Ca s | Ca p | Ca d | Ga s | Ga p | Ga d | Br s | Br p | At 1.5 keV | At 6 keV |
| --- | --- | --- | --- | --- | --- | --- | --- | --- | --- | --- | --- | --- | --- |
| -0.4 | 0.000 | 0.001 | 0.000 | 0.000 | 0.000 | 0.000 | 0.000 | 0.000 | 0.000 | 0.000 | 0.001 | 16.8 | 0.409 |
| -0.2 | 0.000 | 0.029 | 0.000 | 0.000 | 0.000 | 0.001 | 0.000 | 0.000 | 0.000 | 0.000 | 0.016 | 67.7 | 1.64 |
| 0.0 | 0.000 | 0.205 | 0.002 | 0.000 | 0.001 | 0.004 | 0.000 | 0.000 | 0.001 | 0.000 | 0.100 | 175 | 4.24 |
| 0.2 | 0.000 | 0.519 | 0.005 | 0.001 | 0.003 | 0.008 | 0.000 | 0.001 | 0.002 | 0.000 | 0.231 | 310 | 7.52 |
| 0.4 | 0.000 | 0.626 | 0.006 | 0.001 | 0.004 | 0.011 | 0.000 | 0.001 | 0.003 | 0.000 | 0.317 | 402 | 9.84 |
| 0.6 | 0.000 | 0.474 | 0.004 | 0.001 | 0.004 | 0.012 | 0.000 | 0.002 | 0.004 | 0.001 | 0.310 | 416 | 10.3 |
| 0.8 | 0.000 | 0.282 | 0.001 | 0.001 | 0.004 | 0.014 | 0.000 | 0.002 | 0.005 | 0.001 | 0.260 | 385 | 9.64 |
| 1.0 | 0.000 | 0.234 | 0.001 | 0.001 | 0.005 | 0.018 | 0.001 | 0.004 | 0.007 | 0.001 | 0.240 | 360 | 9.03 |
| 1.2 | 0.001 | 0.262 | 0.001 | 0.001 | 0.006 | 0.017 | 0.000 | 0.006 | 0.008 | 0.001 | 0.245 | 352 | 8.81 |
| 1.4 | 0.001 | 0.228 | 0.001 | 0.002 | 0.007 | 0.015 | 0.000 | 0.006 | 0.010 | 0.001 | 0.246 | 339 | 8.49 |
| 1.6 | 0.001 | 0.151 | 0.000 | 0.003 | 0.007 | 0.012 | 0.001 | 0.006 | 0.008 | 0.001 | 0.210 | 308 | 7.78 |
| 1.8 | 0.001 | 0.103 | 0.000 | 0.003 | 0.006 | 0.010 | 0.001 | 0.006 | 0.006 | 0.001 | 0.182 | 273 | 6.96 |
| 2.0 | 0.001 | 0.096 | 0.000 | 0.005 | 0.006 | 0.010 | 0.001 | 0.007 | 0.005 | 0.001 | 0.174 | 236 | 6.07 |
| 2.2 | 0.001 | 0.088 | 0.000 | 0.006 | 0.005 | 0.007 | 0.001 | 0.007 | 0.004 | 0.001 | 0.122 | 189 | 4.88 |
| 2.4 | 0.001 | 0.072 | 0.000 | 0.006 | 0.003 | 0.006 | 0.000 | 0.006 | 0.003 | 0.001 | 0.087 | 142 | 3.63 |
| 2.6 | 0.001 | 0.076 | 0.000 | 0.005 | 0.002 | 0.005 | 0.001 | 0.010 | 0.003 | 0.001 | 0.053 | 105 | 2.64 |
| 2.8 | 0.001 | 0.089 | 0.000 | 0.003 | 0.003 | 0.005 | 0.001 | 0.015 | 0.003 | 0.001 | 0.039 | 80.6 | 1.98 |
| 3.0 | 0.001 | 0.065 | 0.000 | 0.002 | 0.002 | 0.003 | 0.001 | 0.012 | 0.002 | 0.001 | 0.025 | 67.3 | 1.63 |
| 3.2 | 0.001 | 0.072 | 0.000 | 0.001 | 0.002 | 0.003 | 0.001 | 0.018 | 0.002 | 0.001 | 0.023 | 65.8 | 1.58 |
| 3.4 | 0.001 | 0.108 | 0.000 | 0.002 | 0.003 | 0.005 | 0.002 | 0.028 | 0.003 | 0.002 | 0.033 | 62.4 | 1.5 |
| 3.6 | 0.000 | 0.048 | 0.000 | 0.001 | 0.001 | 0.002 | 0.001 | 0.012 | 0.001 | 0.001 | 0.014 | 41.7 | 1 |
| 3.8 | 0.000 | 0.006 | 0.000 | 0.000 | 0.000 | 0.000 | 0.000 | 0.001 | 0.000 | 0.000 | 0.001 | 19.1 | 0.461 |
| 4.0 | 0.000 | 0.016 | 0.000 | 0.000 | 0.000 | 0.000 | 0.001 | 0.000 | 0.000 | 0.000 | 0.001 | 15.2 | 0.375 |
| 4.2 | 0.001 | 0.134 | 0.003 | 0.000 | 0.000 | 0.000 | 0.006 | 0.001 | 0.000 | 0.001 | 0.005 | 30.6 | 0.762 |
| 4.4 | 0.003 | 0.306 | 0.006 | 0.000 | 0.000 | 0.001 | 0.014 | 0.002 | 0.000 | 0.002 | 0.012 | 50 | 1.23 |
| 4.6 | 0.004 | 0.356 | 0.007 | 0.000 | 0.000 | 0.001 | 0.015 | 0.002 | 0.001 | 0.001 | 0.010 | 57.3 | 1.36 |
| 4.8 | 0.003 | 0.333 | 0.007 | 0.000 | 0.000 | 0.000 | 0.010 | 0.001 | 0.001 | 0.001 | 0.006 | 50.9 | 1.15 |
| 5.0 | 0.003 | 0.228 | 0.005 | 0.000 | 0.000 | 0.000 | 0.007 | 0.001 | 0.001 | 0.000 | 0.003 | 41.3 | 0.934 |
| 5.2 | 0.003 | 0.181 | 0.003 | 0.000 | 0.000 | 0.000 | 0.012 | 0.001 | 0.001 | 0.001 | 0.003 | 35.1 | 0.84 |
| 5.4 | 0.003 | 0.145 | 0.003 | 0.000 | 0.000 | 0.000 | 0.006 | 0.001 | 0.001 | 0.000 | 0.002 | 33.5 | 0.812 |
| 5.6 | 0.007 | 0.159 | 0.003 | 0.000 | 0.000 | 0.000 | 0.009 | 0.001 | 0.001 | 0.000 | 0.002 | 40.3 | 0.96 |
| 5.8 | 0.020 | 0.203 | 0.003 | 0.000 | 0.000 | 0.000 | 0.013 | 0.001 | 0.001 | 0.001 | 0.002 | 53.3 | 1.25 |
| 6.0 | 0.029 | 0.273 | 0.004 | 0.000 | 0.000 | 0.000 | 0.011 | 0.001 | 0.001 | 0.000 | 0.001 | 62.1 | 1.46 |
| 6.2 | 0.023 | 0.227 | 0.003 | 0.000 | 0.000 | 0.001 | 0.019 | 0.002 | 0.001 | 0.001 | 0.002 | 58 | 1.41 |
| 6.4 | 0.012 | 0.127 | 0.002 | 0.000 | 0.000 | 0.000 | 0.011 | 0.001 | 0.000 | 0.000 | 0.001 | 46 | 1.06 |
| 6.6 | 0.009 | 0.144 | 0.002 | 0.000 | 0.000 | 0.000 | 0.002 | 0.000 | 0.000 | 0.000 | 0.000 | 44.8 | 0.747 |
| 6.8 | 0.026 | 0.469 | 0.008 | 0.000 | 0.000 | 0.000 | 0.000 | 0.000 | 0.000 | 0.000 | 0.000 | 59.2 | 0.715 |
| 7.0 | 0.031 | 0.640 | 0.011 | 0.000 | 0.000 | 0.000 | 0.000 | 0.000 | 0.000 | 0.000 | 0.000 | 68.2 | 0.727 |
| 7.2 | 0.016 | 0.504 | 0.009 | 0.000 | 0.000 | 0.000 | 0.000 | 0.000 | 0.000 | 0.000 | 0.000 | 59.4 | 0.58 |
| 7.4 | 0.008 | 0.388 | 0.007 | 0.000 | 0.000 | 0.000 | 0.000 | 0.000 | 0.000 | 0.000 | 0.000 | 43.4 | 0.383 |
| 7.6 | 0.004 | 0.288 | 0.005 | 0.000 | 0.000 | 0.000 | 0.000 | 0.000 | 0.000 | 0.000 | 0.000 | 30 | 0.245 |
| 7.8 | 0.003 | 0.160 | 0.003 | 0.000 | 0.000 | 0.000 | 0.000 | 0.000 | 0.000 | 0.000 | 0.000 | 21.6 | 0.18 |
| 8.0 | 0.005 | 0.161 | 0.003 | 0.000 | 0.000 | 0.000 | 0.000 | 0.000 | 0.000 | 0.000 | 0.000 | 17.3 | 0.156 |
| 8.2 | 0.003 | 0.138 | 0.002 | 0.000 | 0.000 | 0.000 | 0.000 | 0.000 | 0.000 | 0.000 | 0.000 | 12.5 | 0.116 |
| 8.4 | 0.000 | 0.028 | 0.000 | 0.000 | 0.000 | 0.000 | 0.000 | 0.000 | 0.000 | 0.000 | 0.000 | 6.07 | 0.0553 |
| 8.6 | 0.000 | 0.001 | 0.000 | 0.000 | 0.000 | 0.000 | 0.000 | 0.000 | 0.000 | 0.000 | 0.000 | 1.74 | 0.0153 |
| 12.0 | 0.007 | 0.001 | 0.000 | 0.000 | 0.000 | 0.000 | 0.000 | 0.000 | 0.000 | 0.000 | 0.000 | 63.1 | 1.01 |
| 12.2 | 0.081 | 0.012 | 0.001 | 0.000 | 0.000 | 0.000 | 0.000 | 0.000 | 0.012 | 0.001 | 0.000 | 221 | 3.29 |
| 12.4 | 0.262 | 0.038 | 0.002 | 0.000 | 0.000 | 0.000 | 0.000 | 0.000 | 0.120 | 0.006 | 0.000 | 513 | 7.19 |
| 12.6 | 0.300 | 0.044 | 0.002 | 0.000 | 0.001 | 0.000 | 0.000 | 0.001 | 0.392 | 0.034 | 0.000 | 846 | 11.7 |
| 12.8 | 0.124 | 0.019 | 0.001 | 0.000 | 0.001 | 0.000 | 0.000 | 0.001 | 0.564 | 0.089 | 0.000 | 1110 | 16.4 |
| 13.0 | 0.019 | 0.006 | 0.000 | 0.000 | 0.002 | 0.000 | 0.001 | 0.000 | 0.796 | 0.194 | 0.000 | 1250 | 21 |
| 13.2 | 0.023 | 0.009 | 0.000 | 0.000 | 0.002 | 0.000 | 0.001 | 0.000 | 0.657 | 0.234 | 0.000 | 1130 | 23.1 |
| 13.4 | 0.054 | 0.012 | 0.000 | 0.000 | 0.003 | 0.000 | 0.000 | 0.000 | 0.224 | 0.219 | 0.000 | 785 | 21.3 |
| 13.6 | 0.027 | 0.005 | 0.000 | 0.000 | 0.003 | 0.000 | 0.000 | 0.000 | 0.034 | 0.203 | 0.000 | 454 | 16.8 |
| 13.8 | 0.003 | 0.000 | 0.000 | 0.000 | 0.001 | 0.000 | 0.000 | 0.000 | 0.011 | 0.078 | 0.000 | 281 | 12.6 |
| 14.0 | 0.000 | 0.000 | 0.000 | 0.000 | 0.001 | 0.000 | 0.002 | 0.001 | 0.056 | 0.136 | 0.001 | 253 | 11.5 |
| 14.2 | 0.000 | 0.000 | 0.000 | 0.000 | 0.001 | 0.000 | 0.002 | 0.001 | 0.065 | 0.155 | 0.001 | 231 | 10 |
| 14.4 | 0.006 | 0.001 | 0.000 | 0.000 | 0.000 | 0.000 | 0.000 | 0.000 | 0.014 | 0.034 | 0.000 | 168 | 6.33 |
| 14.6 | 0.079 | 0.010 | 0.001 | 0.000 | 0.000 | 0.000 | 0.000 | 0.000 | 0.001 | 0.001 | 0.000 | 166 | 4.19 |
| 14.8 | 0.264 | 0.033 | 0.003 | 0.000 | 0.000 | 0.000 | 0.000 | 0.000 | 0.000 | 0.000 | 0.000 | 229 | 4.62 |
| 15.0 | 0.297 | 0.037 | 0.003 | 0.000 | 0.000 | 0.000 | 0.000 | 0.000 | 0.000 | 0.000 | 0.000 | 235 | 4.58 |
| 15.2 | 0.109 | 0.014 | 0.001 | 0.000 | 0.000 | 0.000 | 0.000 | 0.000 | 0.000 | 0.000 | 0.000 | 150 | 2.92 |
| 15.4 | 0.013 | 0.002 | 0.000 | 0.000 | 0.000 | 0.000 | 0.000 | 0.000 | 0.000 | 0.000 | 0.000 | 67 | 1.3 |
| 15.6 | 0.026 | 0.003 | 0.000 | 0.000 | 0.000 | 0.000 | 0.000 | 0.000 | 0.000 | 0.000 | 0.000 | 41 | 0.795 |
| 15.8 | 0.058 | 0.007 | 0.001 | 0.000 | 0.000 | 0.000 | 0.000 | 0.000 | 0.000 | 0.000 | 0.000 | 39.5 | 0.767 |
| 16.0 | 0.021 | 0.003 | 0.000 | 0.000 | 0.000 | 0.000 | 0.000 | 0.000 | 0.000 | 0.000 | 0.000 | 27.5 | 0.534 |
| 16.2 | 0.001 | 0.000 | 0.000 | 0.000 | 0.000 | 0.000 | 0.000 | 0.000 | 0.000 | 0.000 | 0.000 | 15.6 | 0.292 |
| 16.4 | 0.001 | 0.000 | 0.000 | 0.000 | 0.000 | 0.000 | 0.000 | 0.000 | 0.000 | 0.000 | 0.000 | 33 | 0.583 |
| 16.6 | 0.036 | 0.000 | 0.000 | 0.000 | 0.006 | 0.000 | 0.001 | 0.001 | 0.005 | 0.000 | 0.000 | 99.1 | 1.74 |
| 16.8 | 0.172 | 0.002 | 0.000 | 0.001 | 0.030 | 0.002 | 0.004 | 0.005 | 0.022 | 0.000 | 0.000 | 171 | 3 |
| 17.0 | 0.142 | 0.002 | 0.000 | 0.001 | 0.025 | 0.002 | 0.003 | 0.004 | 0.018 | 0.000 | 0.000 | 160 | 2.81 |
| 17.2 | 0.020 | 0.000 | 0.000 | 0.000 | 0.004 | 0.000 | 0.000 | 0.001 | 0.003 | 0.000 | 0.000 | 81.8 | 1.44 |
| 17.4 | 0.001 | 0.000 | 0.000 | 0.000 | 0.000 | 0.000 | 0.000 | 0.000 | 0.000 | 0.000 | 0.000 | 27.5 | 0.483 |
| 17.6 | 0.002 | 0.000 | 0.000 | 0.000 | 0.000 | 0.000 | 0.000 | 0.000 | 0.000 | 0.000 | 0.000 | 31.8 | 0.559 |
| 17.8 | 0.038 | 0.000 | 0.000 | 0.000 | 0.004 | 0.000 | 0.001 | 0.001 | 0.005 | 0.000 | 0.000 | 87.6 | 1.56 |
| 18.0 | 0.142 | 0.001 | 0.000 | 0.000 | 0.020 | 0.001 | 0.004 | 0.005 | 0.018 | 0.000 | 0.000 | 154 | 2.79 |
| 18.2 | 0.148 | 0.001 | 0.000 | 0.000 | 0.026 | 0.001 | 0.007 | 0.004 | 0.014 | 0.000 | 0.000 | 158 | 2.91 |
| 18.4 | 0.045 | 0.000 | 0.000 | 0.000 | 0.009 | 0.000 | 0.003 | 0.001 | 0.003 | 0.000 | 0.000 | 94.8 | 1.76 |
| 18.6 | 0.003 | 0.000 | 0.000 | 0.000 | 0.001 | 0.000 | 0.000 | 0.000 | 0.000 | 0.000 | 0.000 | 32.9 | 0.62 |
| 19.6 | 0.000 | 0.000 | 0.000 | 0.000 | 0.012 | 0.000 | 0.000 | 0.000 | 0.000 | 0.000 | 0.000 | 126 | 1.57 |
| 19.8 | 0.000 | 0.000 | 0.000 | 0.000 | 0.201 | 0.000 | 0.000 | 0.000 | 0.000 | 0.000 | 0.000 | 413 | 5.18 |
| 20.0 | 0.002 | 0.001 | 0.000 | 0.000 | 0.858 | 0.000 | 0.000 | 0.000 | 0.000 | 0.001 | 0.000 | 825 | 10.4 |
| 20.2 | 0.014 | 0.001 | 0.000 | 0.000 | 1.198 | 0.000 | 0.000 | 0.000 | 0.001 | 0.001 | 0.000 | 1040 | 13.1 |
| 20.4 | 0.038 | 0.000 | 0.000 | 0.000 | 0.819 | 0.000 | 0.001 | 0.001 | 0.001 | 0.001 | 0.000 | 864 | 11 |
| 20.6 | 0.025 | 0.000 | 0.000 | 0.000 | 0.317 | 0.000 | 0.001 | 0.001 | 0.001 | 0.000 | 0.000 | 484 | 6.23 |
| 20.8 | 0.003 | 0.000 | 0.000 | 0.000 | 0.037 | 0.000 | 0.000 | 0.000 | 0.000 | 0.000 | 0.000 | 177 | 2.3 |
| 21.0 | 0.000 | 0.000 | 0.000 | 0.000 | 0.001 | 0.000 | 0.000 | 0.000 | 0.000 | 0.000 | 0.000 | 40 | 0.524 |
| 25.4 | 0.001 | 0.000 | 0.000 | 0.000 | 0.000 | 0.000 | 0.000 | 0.000 | 0.000 | 0.000 | 0.000 | 21.1 | 0.406 |
| 25.6 | 0.025 | 0.007 | 0.001 | 0.000 | 0.000 | 0.000 | 0.000 | 0.000 | 0.000 | 0.000 | 0.000 | 83.9 | 1.62 |
| 25.8 | 0.176 | 0.050 | 0.007 | 0.000 | 0.000 | 0.000 | 0.000 | 0.000 | 0.000 | 0.000 | 0.000 | 195 | 3.76 |
| 26.0 | 0.358 | 0.101 | 0.014 | 0.000 | 0.000 | 0.000 | 0.000 | 0.000 | 0.000 | 0.000 | 0.000 | 268 | 5.15 |
| 26.2 | 0.222 | 0.062 | 0.008 | 0.000 | 0.000 | 0.000 | 0.000 | 0.000 | 0.000 | 0.000 | 0.000 | 217 | 4.17 |
| 26.4 | 0.035 | 0.010 | 0.001 | 0.000 | 0.000 | 0.000 | 0.000 | 0.000 | 0.000 | 0.000 | 0.000 | 109 | 2.1 |
| 26.6 | 0.016 | 0.004 | 0.001 | 0.000 | 0.000 | 0.000 | 0.000 | 0.000 | 0.000 | 0.000 | 0.000 | 55 | 1.06 |
| 26.8 | 0.059 | 0.017 | 0.002 | 0.000 | 0.000 | 0.000 | 0.000 | 0.000 | 0.000 | 0.000 | 0.000 | 65.8 | 1.27 |
| 27.0 | 0.065 | 0.017 | 0.002 | 0.000 | 0.000 | 0.000 | 0.000 | 0.000 | 0.000 | 0.000 | 0.000 | 121 | 2.34 |
| 27.2 | 0.184 | 0.044 | 0.006 | 0.000 | 0.000 | 0.000 | 0.000 | 0.000 | 0.000 | 0.000 | 0.000 | 217 | 4.19 |
| 27.4 | 0.371 | 0.087 | 0.011 | 0.000 | 0.000 | 0.000 | 0.000 | 0.000 | 0.000 | 0.000 | 0.000 | 281 | 5.42 |
| 27.6 | 0.233 | 0.055 | 0.007 | 0.000 | 0.000 | 0.000 | 0.000 | 0.000 | 0.000 | 0.000 | 0.000 | 226 | 4.35 |
| 27.8 | 0.038 | 0.009 | 0.001 | 0.000 | 0.000 | 0.000 | 0.000 | 0.000 | 0.000 | 0.000 | 0.000 | 114 | 2.2 |
| 28.0 | 0.018 | 0.004 | 0.001 | 0.000 | 0.000 | 0.000 | 0.000 | 0.000 | 0.000 | 0.000 | 0.000 | 54.7 | 1.05 |
| 28.2 | 0.061 | 0.014 | 0.002 | 0.000 | 0.000 | 0.000 | 0.000 | 0.000 | 0.000 | 0.000 | 0.000 | 46.1 | 0.888 |
| 28.4 | 0.039 | 0.009 | 0.001 | 0.000 | 0.000 | 0.000 | 0.000 | 0.000 | 0.000 | 0.000 | 0.000 | 35.9 | 0.693 |
| 28.6 | 0.004 | 0.001 | 0.000 | 0.000 | 0.000 | 0.000 | 0.000 | 0.000 | 0.000 | 0.000 | 0.000 | 16.4 | 0.315 |

The peaks at 1.5 keV are below. A peak's place in LAK is the energy that has the same share of the electrons above it.

| Phase | Binding energy (eV) | In LAK (eV) | Height (b/eV per atom) | Made of |
| --- | --- | --- | --- | --- |
| S15 | 0.5 ± <0.1 | 0.5 | 418 | Br p 88% |
| S15 | 7.0 ± 0.1 | 7.1 | 68.2 | O p 62%, O s 37% |
| S15 | 13.0 ± <0.1 | 13.0 | 1250 | Ga d 74%, Br s 20% |
| S15 | 14.9 ± 0.5 | 15.4 | 245 | O s 98% |
| S15 | 16.9 ± 0.4 | 17.3 | 179 | O s 71%, Ca p 13%, Ga d 12% |
| S15 | 18.1 ± 0.4 | 18.5 | 167 | O s 73%, Ca p 12%, Ga d 10% |
| S15 | 20.2 ± 0.2 | 20.4 | 1040 | Ca p 98% |
| S15 | 26.0 ± 0.3 | 26.3 | 268 | O s 98% |
| S15 | 27.4 ± 0.5 | 27.9 | 281 | O s 98% |

### O2, a competing phase

In r²SCAN, on a 9×8×5 mesh, the highest filled level is at -2.0937 eV. The settings and the last cycles are below, and then, as a sample of VASP's projections, those of the highest filled band of spin up at the first k-point. The atoms are 4 O, in that order.

```
ENCUT = 500
ISMEAR = 0
SIGMA = 0.03
ISPIN = 2
METAGGA = R2SCAN
LORBIT = 1
RWIGS = 0.85

       N       E                     dE             d eps       ncg     rms          rms(c)
DAV:  14    -0.241363276390E+02    0.82352E-05   -0.30788E-05 21518   0.486E-02    0.114E-02
DAV:  15    -0.241363260231E+02    0.16160E-05   -0.15166E-05 16260   0.409E-02
   1 F= -.24136326E+02 E0= -.24136326E+02  d E =-.125846E-18  mag=     4.0000

band    14 # energy   -2.26114627 # occ.  1.00000000
ion      s     py     pz     px    dxy    dyz    dz2    dxz  x2-y2    tot
    1  0.000  0.009  0.157  0.034  0.000  0.002  0.000  0.000  0.000  0.203
    2  0.000  0.009  0.157  0.034  0.000  0.002  0.000  0.000  0.000  0.203
    3  0.000  0.010  0.141  0.040  0.000  0.002  0.000  0.000  0.000  0.194
    4  0.000  0.010  0.141  0.040  0.000  0.002  0.000  0.000  0.000  0.194
tot    0.000  0.038  0.597  0.149  0.001  0.007  0.000  0.001  0.001  0.795
```

In LAK, on a 9×8×5 mesh, the highest filled level is at -2.1724 eV. The settings and the last cycles are below, and then, as a sample of VASP's projections, those of the highest filled band of spin up at the first k-point. The atoms are 4 O, in that order.

```
ENCUT = 500
ISMEAR = 0
SIGMA = 0.03
ISPIN = 2
METAGGA = LAK
LORBIT = 1
RWIGS = 0.85

       N       E                     dE             d eps       ncg     rms          rms(c)
DAV:  13    -0.192845654380E+02   -0.20812E-04   -0.57715E-04 17169   0.306E-01    0.197E-02
DAV:  14    -0.192845641880E+02    0.12500E-05   -0.35570E-05 20585   0.571E-02
   1 F= -.19284564E+02 E0= -.19284564E+02  d E =-.933492E-15  mag=     4.0000

band    14 # energy   -2.34367361 # occ.  1.00000000
ion      s     py     pz     px    dxy    dyz    dz2    dxz  x2-y2    tot
    1  0.000  0.009  0.156  0.035  0.000  0.002  0.000  0.000  0.000  0.202
    2  0.000  0.009  0.156  0.035  0.000  0.002  0.000  0.000  0.000  0.202
    3  0.000  0.010  0.143  0.040  0.000  0.002  0.000  0.000  0.000  0.195
    4  0.000  0.010  0.143  0.040  0.000  0.002  0.000  0.000  0.000  0.195
tot    0.000  0.038  0.597  0.149  0.001  0.007  0.000  0.001  0.001  0.794
```

The filled states of r²SCAN, per eV and atom, summed from VASP's projections with a Gaussian of standard deviation 0.15 eV, and the two spectra in barns per eV and atom, are below. Rows with next to no filled states are left out.

| Binding energy (eV) | O s | O p | O d | At 1.5 keV | At 6 keV |
| --- | --- | --- | --- | --- | --- |
| -0.4 | 0.000 | 0.001 | 0.000 | 3.36 | 0.0165 |
| -0.2 | 0.000 | 0.045 | 0.001 | 15.1 | 0.0747 |
| 0.0 | 0.000 | 0.399 | 0.005 | 41.1 | 0.203 |
| 0.2 | 0.000 | 1.094 | 0.014 | 69.4 | 0.345 |
| 0.4 | 0.001 | 1.146 | 0.015 | 76.6 | 0.382 |
| 0.6 | 0.001 | 0.748 | 0.010 | 58.7 | 0.295 |
| 0.8 | 0.000 | 0.310 | 0.004 | 32.1 | 0.162 |
| 1.0 | 0.000 | 0.056 | 0.001 | 12.3 | 0.0623 |
| 1.2 | 0.000 | 0.003 | 0.000 | 3.11 | 0.0158 |
| 3.8 | 0.000 | 0.008 | 0.000 | 5.27 | 0.0269 |
| 4.0 | 0.000 | 0.115 | 0.003 | 17.5 | 0.09 |
| 4.2 | 0.001 | 0.485 | 0.012 | 36.2 | 0.189 |
| 4.4 | 0.001 | 0.743 | 0.018 | 49.4 | 0.265 |
| 4.6 | 0.002 | 0.603 | 0.014 | 49.6 | 0.282 |
| 4.8 | 0.004 | 0.429 | 0.010 | 44.2 | 0.274 |
| 5.0 | 0.005 | 0.447 | 0.010 | 41 | 0.278 |
| 5.2 | 0.005 | 0.430 | 0.010 | 39.5 | 0.313 |
| 5.4 | 0.008 | 0.249 | 0.005 | 44.4 | 0.471 |
| 5.6 | 0.032 | 0.304 | 0.005 | 61.5 | 0.794 |
| 5.8 | 0.053 | 0.446 | 0.007 | 78.3 | 1.07 |
| 6.0 | 0.048 | 0.417 | 0.006 | 78.4 | 1.08 |
| 6.2 | 0.034 | 0.311 | 0.005 | 66.6 | 0.897 |
| 6.4 | 0.022 | 0.223 | 0.004 | 65.5 | 0.823 |
| 6.6 | 0.031 | 0.457 | 0.008 | 94.5 | 1.08 |
| 6.8 | 0.064 | 1.265 | 0.023 | 134 | 1.43 |
| 7.0 | 0.054 | 1.402 | 0.025 | 138 | 1.38 |
| 7.2 | 0.020 | 0.796 | 0.014 | 104 | 0.95 |
| 7.4 | 0.009 | 0.571 | 0.011 | 72.3 | 0.588 |
| 7.6 | 0.010 | 0.669 | 0.012 | 55.4 | 0.415 |
| 7.8 | 0.006 | 0.421 | 0.008 | 37.5 | 0.274 |
| 8.0 | 0.001 | 0.080 | 0.001 | 17.2 | 0.125 |
| 8.2 | 0.000 | 0.004 | 0.000 | 4.8 | 0.0346 |
| 11.8 | 0.001 | 0.000 | 0.000 | 27.6 | 0.534 |
| 12.0 | 0.025 | 0.004 | 0.000 | 124 | 2.41 |
| 12.2 | 0.251 | 0.037 | 0.002 | 326 | 6.32 |
| 12.4 | 0.649 | 0.097 | 0.005 | 508 | 9.84 |
| 12.6 | 0.545 | 0.082 | 0.004 | 478 | 9.26 |
| 12.8 | 0.187 | 0.028 | 0.001 | 278 | 5.39 |
| 13.0 | 0.028 | 0.004 | 0.000 | 102 | 1.98 |
| 13.2 | 0.001 | 0.000 | 0.000 | 23.7 | 0.46 |
| 14.4 | 0.015 | 0.002 | 0.000 | 113 | 2.2 |
| 14.6 | 0.213 | 0.026 | 0.002 | 327 | 6.34 |
| 14.8 | 0.705 | 0.087 | 0.008 | 541 | 10.5 |
| 15.0 | 0.625 | 0.078 | 0.007 | 521 | 10.1 |
| 15.2 | 0.178 | 0.022 | 0.002 | 296 | 5.75 |
| 15.4 | 0.017 | 0.002 | 0.000 | 101 | 1.95 |
| 15.6 | 0.000 | 0.000 | 0.000 | 20.5 | 0.397 |
| 25.4 | 0.001 | 0.000 | 0.000 | 45.3 | 0.872 |
| 25.6 | 0.037 | 0.010 | 0.001 | 202 | 3.88 |
| 25.8 | 0.440 | 0.124 | 0.017 | 489 | 9.41 |
| 26.0 | 0.962 | 0.272 | 0.037 | 650 | 12.5 |
| 26.2 | 0.397 | 0.112 | 0.015 | 472 | 9.08 |
| 26.4 | 0.032 | 0.009 | 0.001 | 188 | 3.63 |
| 26.6 | 0.001 | 0.000 | 0.000 | 46.5 | 0.895 |
| 26.8 | 0.000 | 0.000 | 0.000 | 49.6 | 0.957 |
| 27.0 | 0.035 | 0.008 | 0.001 | 203 | 3.91 |
| 27.2 | 0.438 | 0.104 | 0.013 | 500 | 9.64 |
| 27.4 | 1.004 | 0.237 | 0.031 | 673 | 13 |
| 27.6 | 0.426 | 0.101 | 0.013 | 495 | 9.55 |
| 27.8 | 0.034 | 0.008 | 0.001 | 199 | 3.84 |
| 28.0 | 0.001 | 0.000 | 0.000 | 43.9 | 0.846 |

The peaks at 1.5 keV are below. A peak's place in LAK is the energy that has the same share of the electrons above it.

| Phase | Binding energy (eV) | In LAK (eV) | Height (b/eV per atom) | Made of |
| --- | --- | --- | --- | --- |
| O2 | 0.4 ± <0.1 | 0.4 | 76.6 | O p 99% |
| O2 | 4.5 ± <0.1 | 4.5 | 51 | O p 96% |
| O2 | 5.9 ± 0.1 | 5.8 | 80.8 | O s 61%, O p 39% |
| O2 | 6.9 ± 0.1 | 7.0 | 143 | O p 63%, O s 37% |
| O2 | 12.5 ± 0.3 | 12.8 | 524 | O s 99% |
| O2 | 14.9 ± 0.5 | 15.4 | 568 | O s 99% |
| O2 | 26.0 ± 0.3 | 26.3 | 650 | O s 98% |
| O2 | 27.4 ± 0.5 | 27.9 | 673 | O s 98% |

### CaGaBrO2, a competing phase

In r²SCAN, on a 8×6×3 mesh, the highest filled level is at 2.8393 eV. The settings and the last cycles are below, and then, as a sample of VASP's projections, those of the highest filled band at the first k-point. The atoms are 4 O, 2 Ca, 2 Ga, 2 Br, in that order.

```
ENCUT = 500
ISMEAR = 0
SIGMA = 0.03
METAGGA = R2SCAN
LORBIT = 1
RWIGS = 0.85 1.45 1.22 1.2

       N       E                     dE             d eps       ncg     rms          rms(c)
DAV:  17    -0.121584858737E+03   -0.20943E-04   -0.26749E-05  6972   0.318E-02    0.125E-02
DAV:  18    -0.121584855175E+03    0.35625E-05   -0.30501E-06  5796   0.281E-02
   1 F= -.12158486E+03 E0= -.12158486E+03  d E =-.234495E-29

band    42 # energy    2.68013014 # occ.  2.00000000
ion      s     py     pz     px    dxy    dyz    dz2    dxz  x2-y2    tot
    1  0.000  0.028  0.000  0.000  0.000  0.000  0.000  0.000  0.000  0.028
    2  0.000  0.032  0.000  0.000  0.000  0.000  0.000  0.000  0.000  0.032
    3  0.000  0.032  0.000  0.000  0.000  0.000  0.000  0.000  0.000  0.032
    4  0.000  0.028  0.000  0.000  0.000  0.000  0.000  0.000  0.000  0.028
    5  0.000  0.002  0.000  0.000  0.004  0.003  0.000  0.000  0.000  0.008
    6  0.000  0.002  0.000  0.000  0.004  0.003  0.000  0.000  0.000  0.008
    7  0.000  0.001  0.000  0.000  0.001  0.000  0.000  0.000  0.000  0.003
    8  0.000  0.001  0.000  0.000  0.001  0.000  0.000  0.000  0.000  0.003
    9  0.000  0.260  0.000  0.000  0.000  0.000  0.000  0.000  0.000  0.260
   10  0.000  0.260  0.000  0.000  0.000  0.000  0.000  0.000  0.000  0.260
tot    0.000  0.647  0.000  0.000  0.009  0.006  0.000  0.000  0.000  0.662
```

In LAK, on a 8×6×3 mesh, the highest filled level is at 2.9065 eV. The settings and the last cycles are below, and then, as a sample of VASP's projections, those of the highest filled band at the first k-point. The atoms are 4 O, 2 Ca, 2 Ga, 2 Br, in that order.

```
ENCUT = 500
ISMEAR = 0
SIGMA = 0.03
METAGGA = LAK
LORBIT = 1
RWIGS = 0.85 1.45 1.22 1.2

       N       E                     dE             d eps       ncg     rms          rms(c)
DAV:  16     0.129404507787E+02    0.16042E-04   -0.14898E-06  5796   0.146E-02    0.531E-03
DAV:  17     0.129404483287E+02   -0.24499E-05   -0.10515E-06  5796   0.120E-02
   1 F= 0.12940448E+02 E0= 0.12940448E+02  d E =-.511416E-22

band    42 # energy    2.76176285 # occ.  2.00000000
ion      s     py     pz     px    dxy    dyz    dz2    dxz  x2-y2    tot
    1  0.000  0.032  0.000  0.000  0.000  0.000  0.000  0.000  0.000  0.032
    2  0.000  0.038  0.000  0.000  0.000  0.000  0.000  0.000  0.000  0.038
    3  0.000  0.038  0.000  0.000  0.000  0.000  0.000  0.000  0.000  0.038
    4  0.000  0.032  0.000  0.000  0.000  0.000  0.000  0.000  0.000  0.032
    5  0.000  0.002  0.000  0.000  0.003  0.003  0.000  0.000  0.000  0.008
    6  0.000  0.002  0.000  0.000  0.003  0.003  0.000  0.000  0.000  0.008
    7  0.000  0.001  0.000  0.000  0.001  0.001  0.000  0.000  0.000  0.003
    8  0.000  0.001  0.000  0.000  0.001  0.001  0.000  0.000  0.000  0.003
    9  0.000  0.251  0.000  0.000  0.000  0.000  0.000  0.000  0.000  0.251
   10  0.000  0.251  0.000  0.000  0.000  0.000  0.000  0.000  0.000  0.251
tot    0.000  0.648  0.000  0.000  0.008  0.007  0.000  0.000  0.000  0.663
```

The filled states of r²SCAN, per eV and atom, summed from VASP's projections with a Gaussian of standard deviation 0.15 eV, and the two spectra in barns per eV and atom, are below. Rows with next to no filled states are left out.

| Binding energy (eV) | O s | O p | Ca s | Ca p | Ca d | Ga s | Ga p | Ga d | Br s | Br p | At 1.5 keV | At 6 keV |
| --- | --- | --- | --- | --- | --- | --- | --- | --- | --- | --- | --- | --- |
| -0.2 | 0.000 | 0.002 | 0.000 | 0.000 | 0.000 | 0.000 | 0.000 | 0.000 | 0.000 | 0.009 | 43.2 | 1.03 |
| 0.0 | 0.000 | 0.052 | 0.000 | 0.001 | 0.002 | 0.000 | 0.000 | 0.004 | 0.000 | 0.056 | 131 | 3.05 |
| 0.2 | 0.000 | 0.281 | 0.000 | 0.003 | 0.008 | 0.000 | 0.002 | 0.020 | 0.000 | 0.163 | 279 | 6.51 |
| 0.4 | 0.001 | 0.440 | 0.001 | 0.006 | 0.017 | 0.001 | 0.006 | 0.028 | 0.000 | 0.311 | 438 | 10.4 |
| 0.6 | 0.001 | 0.412 | 0.001 | 0.008 | 0.022 | 0.001 | 0.009 | 0.020 | 0.000 | 0.413 | 531 | 12.8 |
| 0.8 | 0.001 | 0.463 | 0.002 | 0.010 | 0.026 | 0.001 | 0.012 | 0.019 | 0.001 | 0.375 | 523 | 12.6 |
| 1.0 | 0.002 | 0.558 | 0.003 | 0.012 | 0.029 | 0.002 | 0.015 | 0.021 | 0.001 | 0.260 | 451 | 10.5 |
| 1.2 | 0.002 | 0.579 | 0.005 | 0.014 | 0.033 | 0.002 | 0.018 | 0.020 | 0.001 | 0.200 | 376 | 8.53 |
| 1.4 | 0.002 | 0.467 | 0.005 | 0.012 | 0.028 | 0.002 | 0.018 | 0.017 | 0.001 | 0.166 | 324 | 7.36 |
| 1.6 | 0.002 | 0.307 | 0.004 | 0.008 | 0.016 | 0.002 | 0.019 | 0.013 | 0.001 | 0.157 | 309 | 7.25 |
| 1.8 | 0.002 | 0.270 | 0.005 | 0.008 | 0.014 | 0.003 | 0.023 | 0.012 | 0.002 | 0.204 | 328 | 7.98 |
| 2.0 | 0.003 | 0.234 | 0.006 | 0.008 | 0.014 | 0.003 | 0.022 | 0.011 | 0.002 | 0.234 | 344 | 8.53 |
| 2.2 | 0.003 | 0.221 | 0.007 | 0.008 | 0.014 | 0.003 | 0.022 | 0.011 | 0.001 | 0.211 | 327 | 8.14 |
| 2.4 | 0.003 | 0.202 | 0.009 | 0.007 | 0.010 | 0.003 | 0.020 | 0.011 | 0.001 | 0.172 | 281 | 6.93 |
| 2.6 | 0.003 | 0.194 | 0.009 | 0.005 | 0.007 | 0.003 | 0.022 | 0.011 | 0.001 | 0.118 | 221 | 5.33 |
| 2.8 | 0.003 | 0.197 | 0.007 | 0.004 | 0.006 | 0.004 | 0.026 | 0.011 | 0.000 | 0.064 | 163 | 3.76 |
| 3.0 | 0.003 | 0.183 | 0.004 | 0.004 | 0.005 | 0.004 | 0.028 | 0.010 | 0.000 | 0.031 | 120 | 2.6 |
| 3.2 | 0.003 | 0.183 | 0.002 | 0.004 | 0.005 | 0.003 | 0.033 | 0.008 | 0.000 | 0.019 | 93.4 | 1.93 |
| 3.4 | 0.003 | 0.153 | 0.001 | 0.003 | 0.004 | 0.003 | 0.029 | 0.006 | 0.000 | 0.011 | 80 | 1.65 |
| 3.6 | 0.004 | 0.160 | 0.001 | 0.003 | 0.004 | 0.007 | 0.030 | 0.006 | 0.000 | 0.009 | 76.3 | 1.66 |
| 3.8 | 0.005 | 0.153 | 0.001 | 0.003 | 0.004 | 0.012 | 0.028 | 0.006 | 0.000 | 0.007 | 77.8 | 1.85 |
| 4.0 | 0.008 | 0.155 | 0.001 | 0.002 | 0.005 | 0.020 | 0.027 | 0.005 | 0.000 | 0.006 | 78.2 | 2 |
| 4.2 | 0.008 | 0.152 | 0.001 | 0.002 | 0.005 | 0.020 | 0.028 | 0.005 | 0.000 | 0.005 | 69.3 | 1.84 |
| 4.4 | 0.003 | 0.081 | 0.001 | 0.001 | 0.002 | 0.008 | 0.017 | 0.002 | 0.000 | 0.002 | 52.9 | 1.48 |
| 4.6 | 0.004 | 0.051 | 0.001 | 0.000 | 0.001 | 0.014 | 0.007 | 0.002 | 0.000 | 0.001 | 44.7 | 1.46 |
| 4.8 | 0.006 | 0.067 | 0.001 | 0.000 | 0.001 | 0.030 | 0.004 | 0.003 | 0.000 | 0.001 | 49 | 1.83 |
| 5.0 | 0.006 | 0.065 | 0.000 | 0.000 | 0.001 | 0.032 | 0.004 | 0.003 | 0.000 | 0.001 | 57.4 | 2.24 |
| 5.2 | 0.007 | 0.080 | 0.000 | 0.001 | 0.001 | 0.040 | 0.005 | 0.004 | 0.000 | 0.001 | 67.3 | 2.66 |
| 5.4 | 0.008 | 0.095 | 0.000 | 0.001 | 0.002 | 0.052 | 0.005 | 0.006 | 0.000 | 0.001 | 74 | 2.96 |
| 5.6 | 0.008 | 0.082 | 0.000 | 0.001 | 0.001 | 0.047 | 0.003 | 0.005 | 0.000 | 0.001 | 71 | 2.88 |
| 5.8 | 0.004 | 0.061 | 0.000 | 0.000 | 0.001 | 0.038 | 0.002 | 0.004 | 0.000 | 0.001 | 62.7 | 2.63 |
| 6.0 | 0.002 | 0.064 | 0.000 | 0.001 | 0.001 | 0.043 | 0.002 | 0.003 | 0.000 | 0.001 | 55.1 | 2.39 |
| 6.2 | 0.002 | 0.056 | 0.000 | 0.001 | 0.001 | 0.039 | 0.001 | 0.003 | 0.000 | 0.001 | 42.3 | 1.88 |
| 6.4 | 0.001 | 0.017 | 0.000 | 0.000 | 0.000 | 0.012 | 0.000 | 0.001 | 0.000 | 0.000 | 22.8 | 1.02 |
| 6.6 | 0.000 | 0.001 | 0.000 | 0.000 | 0.000 | 0.001 | 0.000 | 0.000 | 0.000 | 0.000 | 7.58 | 0.341 |
| 11.6 | 0.002 | 0.000 | 0.000 | 0.000 | 0.000 | 0.000 | 0.000 | 0.016 | 0.000 | 0.000 | 90.2 | 0.561 |
| 11.8 | 0.015 | 0.001 | 0.000 | 0.000 | 0.000 | 0.000 | 0.000 | 0.127 | 0.000 | 0.000 | 255 | 1.56 |
| 12.0 | 0.030 | 0.003 | 0.000 | 0.001 | 0.000 | 0.000 | 0.001 | 0.288 | 0.000 | 0.000 | 558 | 3.33 |
| 12.2 | 0.042 | 0.005 | 0.000 | 0.002 | 0.001 | 0.000 | 0.002 | 0.567 | 0.001 | 0.000 | 1110 | 6.34 |
| 12.4 | 0.045 | 0.007 | 0.000 | 0.002 | 0.001 | 0.001 | 0.002 | 1.170 | 0.002 | 0.000 | 2040 | 11.1 |
| 12.6 | 0.025 | 0.014 | 0.000 | 0.001 | 0.000 | 0.002 | 0.002 | 2.394 | 0.003 | 0.000 | 3070 | 16.4 |
| 12.8 | 0.012 | 0.029 | 0.000 | 0.001 | 0.000 | 0.002 | 0.001 | 3.142 | 0.004 | 0.000 | 3300 | 18.8 |
| 13.0 | 0.004 | 0.019 | 0.000 | 0.001 | 0.000 | 0.001 | 0.001 | 1.529 | 0.020 | 0.000 | 2390 | 19.9 |
| 13.2 | 0.000 | 0.003 | 0.000 | 0.002 | 0.001 | 0.000 | 0.000 | 0.195 | 0.210 | 0.000 | 1300 | 26.8 |
| 13.4 | 0.000 | 0.000 | 0.000 | 0.006 | 0.001 | 0.000 | 0.000 | 0.010 | 0.557 | 0.000 | 808 | 35.8 |
| 13.6 | 0.000 | 0.000 | 0.001 | 0.006 | 0.001 | 0.000 | 0.000 | 0.004 | 0.472 | 0.000 | 588 | 33.3 |
| 13.8 | 0.000 | 0.000 | 0.001 | 0.003 | 0.000 | 0.000 | 0.000 | 0.002 | 0.182 | 0.000 | 337 | 19.9 |
| 14.0 | 0.000 | 0.000 | 0.000 | 0.000 | 0.000 | 0.000 | 0.000 | 0.000 | 0.028 | 0.000 | 128 | 7.62 |
| 14.2 | 0.000 | 0.000 | 0.000 | 0.000 | 0.000 | 0.000 | 0.000 | 0.000 | 0.001 | 0.000 | 30.9 | 1.84 |
| 16.8 | 0.008 | 0.000 | 0.000 | 0.002 | 0.000 | 0.000 | 0.000 | 0.001 | 0.000 | 0.000 | 72.6 | 1.2 |
| 17.0 | 0.095 | 0.001 | 0.000 | 0.020 | 0.001 | 0.000 | 0.003 | 0.016 | 0.000 | 0.000 | 217 | 3.64 |
| 17.2 | 0.289 | 0.002 | 0.001 | 0.056 | 0.002 | 0.001 | 0.008 | 0.045 | 0.000 | 0.000 | 432 | 7.35 |
| 17.4 | 0.452 | 0.003 | 0.001 | 0.073 | 0.003 | 0.004 | 0.015 | 0.058 | 0.000 | 0.000 | 621 | 10.8 |
| 17.6 | 0.575 | 0.004 | 0.001 | 0.081 | 0.003 | 0.009 | 0.020 | 0.066 | 0.000 | 0.000 | 662 | 11.7 |
| 17.8 | 0.358 | 0.003 | 0.001 | 0.050 | 0.001 | 0.009 | 0.013 | 0.034 | 0.000 | 0.000 | 520 | 9.35 |
| 18.0 | 0.164 | 0.001 | 0.000 | 0.024 | 0.000 | 0.007 | 0.006 | 0.011 | 0.000 | 0.000 | 334 | 6.19 |
| 18.2 | 0.133 | 0.001 | 0.000 | 0.025 | 0.000 | 0.009 | 0.004 | 0.007 | 0.000 | 0.000 | 239 | 4.6 |
| 18.4 | 0.155 | 0.002 | 0.000 | 0.037 | 0.000 | 0.013 | 0.004 | 0.007 | 0.000 | 0.000 | 209 | 4.12 |
| 18.6 | 0.123 | 0.001 | 0.000 | 0.035 | 0.000 | 0.012 | 0.003 | 0.005 | 0.000 | 0.000 | 161 | 3.2 |
| 18.8 | 0.032 | 0.000 | 0.000 | 0.010 | 0.000 | 0.003 | 0.001 | 0.001 | 0.000 | 0.000 | 84.7 | 1.69 |
| 19.0 | 0.002 | 0.000 | 0.000 | 0.001 | 0.000 | 0.000 | 0.000 | 0.000 | 0.000 | 0.000 | 33.1 | 0.617 |
| 19.4 | 0.000 | 0.000 | 0.000 | 0.035 | 0.000 | 0.000 | 0.000 | 0.000 | 0.000 | 0.000 | 292 | 3.69 |
| 19.6 | 0.004 | 0.001 | 0.000 | 0.519 | 0.000 | 0.000 | 0.000 | 0.000 | 0.000 | 0.000 | 866 | 11 |
| 19.8 | 0.036 | 0.002 | 0.000 | 1.769 | 0.000 | 0.001 | 0.001 | 0.002 | 0.002 | 0.001 | 1520 | 19.4 |
| 20.0 | 0.094 | 0.002 | 0.000 | 1.765 | 0.000 | 0.003 | 0.002 | 0.003 | 0.002 | 0.000 | 1660 | 21.4 |
| 20.2 | 0.105 | 0.001 | 0.000 | 0.934 | 0.000 | 0.005 | 0.002 | 0.003 | 0.001 | 0.000 | 1170 | 15.4 |
| 20.4 | 0.035 | 0.000 | 0.000 | 0.250 | 0.000 | 0.002 | 0.001 | 0.001 | 0.000 | 0.000 | 555 | 7.37 |
| 20.6 | 0.003 | 0.000 | 0.000 | 0.018 | 0.000 | 0.000 | 0.000 | 0.000 | 0.000 | 0.000 | 170 | 2.28 |

The peaks at 1.5 keV are below. A peak's place in LAK is the energy that has the same share of the electrons above it.

| Phase | Binding energy (eV) | In LAK (eV) | Height (b/eV per atom) | Made of |
| --- | --- | --- | --- | --- |
| CaGaBrO2 | 0.7 ± <0.1 | 0.7 | 539 | Br p 84% |
| CaGaBrO2 | 2.0 ± 0.1 | 1.9 | 344 | Br p 78% |
| CaGaBrO2 | 12.7 ± 0.1 | 12.6 | 3340 | Ga d 99% |
| CaGaBrO2 | 17.5 ± 0.4 | 17.9 | 667 | O s 74%, Ga d 12%, Ca p 12% |
| CaGaBrO2 | 19.9 ± 0.2 | 20.1 | 1680 | Ca p 95% |

### CaBr2, a competing phase

In r²SCAN, on a 8×8×5 mesh, the highest filled level is at 0.0189 eV. The settings and the last cycles are below, and then, as a sample of VASP's projections, those of the highest filled band at the first k-point. The atoms are 1 Ca, 2 Br, in that order.

```
ENCUT = 500
ISMEAR = 0
SIGMA = 0.03
METAGGA = R2SCAN
LORBIT = 1
RWIGS = 1.45 1.2

       N       E                     dE             d eps       ncg     rms          rms(c)
DAV:   6    -0.454306575546E+02    0.10043E-04   -0.50312E-05  6532   0.694E-02    0.111E-02
DAV:   7    -0.454306594386E+02   -0.18840E-05   -0.50139E-06  3996   0.146E-02
   1 F= -.45430659E+02 E0= -.45430659E+02  d E =-.142384E-20

band    12 # energy    0.01890895 # occ.  2.00000000
ion      s     py     pz     px    dxy    dyz    dz2    dxz  x2-y2    tot
    1  0.000  0.000  0.003  0.000  0.000  0.000  0.000  0.000  0.000  0.003
    2  0.001  0.000  0.323  0.000  0.000  0.000  0.000  0.000  0.000  0.323
    3  0.001  0.000  0.323  0.000  0.000  0.000  0.000  0.000  0.000  0.323
tot    0.001  0.000  0.649  0.000  0.000  0.000  0.000  0.000  0.000  0.650
```

In LAK, on a 8×8×5 mesh, the highest filled level is at 0.0381 eV. The settings and the last cycles are below, and then, as a sample of VASP's projections, those of the highest filled band at the first k-point. The atoms are 1 Ca, 2 Br, in that order.

```
ENCUT = 500
ISMEAR = 0
SIGMA = 0.03
METAGGA = LAK
LORBIT = 1
RWIGS = 1.45 1.2

       N       E                     dE             d eps       ncg     rms          rms(c)
DAV:   7     0.253172782742E+02   -0.99016E-05   -0.29044E-05  5116   0.597E-02    0.775E-03
DAV:   8     0.253172786329E+02    0.35865E-06   -0.16386E-06  3292   0.137E-02
   1 F= 0.25317279E+02 E0= 0.25317279E+02  d E =-.656335E-41

band    12 # energy    0.03809911 # occ.  2.00000000
ion      s     py     pz     px    dxy    dyz    dz2    dxz  x2-y2    tot
    1  0.000  0.000  0.003  0.000  0.000  0.000  0.000  0.000  0.000  0.003
    2  0.001  0.000  0.321  0.000  0.000  0.000  0.000  0.000  0.000  0.322
    3  0.001  0.000  0.321  0.000  0.000  0.000  0.000  0.000  0.000  0.322
tot    0.001  0.000  0.645  0.000  0.000  0.000  0.000  0.000  0.000  0.647
```

The filled states of r²SCAN, per eV and atom, summed from VASP's projections with a Gaussian of standard deviation 0.15 eV, and the two spectra in barns per eV and atom, are below. Rows with next to no filled states are left out.

| Binding energy (eV) | Ca s | Ca p | Ca d | Br s | Br p | At 1.5 keV | At 6 keV |
| --- | --- | --- | --- | --- | --- | --- | --- |
| -0.2 | 0.000 | 0.000 | 0.000 | 0.000 | 0.007 | 42.3 | 1.15 |
| 0.0 | 0.000 | 0.000 | 0.000 | 0.000 | 0.057 | 153 | 4.14 |
| 0.2 | 0.000 | 0.002 | 0.003 | 0.001 | 0.223 | 407 | 11 |
| 0.4 | 0.000 | 0.008 | 0.012 | 0.002 | 0.602 | 823 | 22.3 |
| 0.6 | 0.001 | 0.015 | 0.032 | 0.003 | 1.083 | 1280 | 34.7 |
| 0.8 | 0.002 | 0.022 | 0.051 | 0.005 | 1.376 | 1610 | 43.4 |
| 1.0 | 0.003 | 0.022 | 0.065 | 0.003 | 1.353 | 1720 | 46.5 |
| 1.2 | 0.004 | 0.024 | 0.084 | 0.002 | 1.439 | 1630 | 43.9 |
| 1.4 | 0.005 | 0.020 | 0.056 | 0.002 | 1.043 | 1320 | 35.7 |
| 1.6 | 0.006 | 0.016 | 0.025 | 0.003 | 0.602 | 1010 | 27.4 |
| 1.8 | 0.010 | 0.018 | 0.019 | 0.005 | 0.591 | 928 | 25.3 |
| 2.0 | 0.025 | 0.025 | 0.023 | 0.008 | 0.875 | 989 | 27.1 |
| 2.2 | 0.036 | 0.016 | 0.020 | 0.008 | 0.819 | 895 | 24.7 |
| 2.4 | 0.024 | 0.004 | 0.010 | 0.003 | 0.403 | 590 | 16.3 |
| 2.6 | 0.009 | 0.001 | 0.003 | 0.001 | 0.129 | 275 | 7.63 |
| 2.8 | 0.001 | 0.000 | 0.001 | 0.000 | 0.019 | 89.7 | 2.5 |
| 3.0 | 0.000 | 0.000 | 0.000 | 0.000 | 0.001 | 19.8 | 0.552 |
| 12.8 | 0.000 | 0.000 | 0.000 | 0.002 | 0.000 | 153 | 9.18 |
| 13.0 | 0.000 | 0.001 | 0.000 | 0.110 | 0.000 | 654 | 39.2 |
| 13.2 | 0.001 | 0.014 | 0.004 | 1.089 | 0.001 | 1560 | 93.9 |
| 13.4 | 0.003 | 0.027 | 0.008 | 2.247 | 0.002 | 2130 | 128 |
| 13.6 | 0.004 | 0.013 | 0.003 | 1.210 | 0.001 | 1680 | 101 |
| 13.8 | 0.002 | 0.002 | 0.000 | 0.269 | 0.000 | 796 | 47.8 |
| 14.0 | 0.000 | 0.000 | 0.000 | 0.027 | 0.000 | 234 | 14.1 |
| 14.2 | 0.000 | 0.000 | 0.000 | 0.001 | 0.000 | 43.8 | 2.63 |
| 20.2 | 0.000 | 0.011 | 0.000 | 0.000 | 0.000 | 394 | 4.95 |
| 20.4 | 0.000 | 0.473 | 0.000 | 0.001 | 0.000 | 1460 | 18.4 |
| 20.6 | 0.000 | 3.460 | 0.000 | 0.006 | 0.002 | 2950 | 37.1 |
| 20.8 | 0.000 | 4.484 | 0.000 | 0.010 | 0.003 | 3240 | 40.7 |
| 21.0 | 0.000 | 1.032 | 0.000 | 0.003 | 0.001 | 1930 | 24.3 |
| 21.2 | 0.000 | 0.042 | 0.000 | 0.000 | 0.000 | 624 | 7.86 |

The peaks at 1.5 keV are below. A peak's place in LAK is the energy that has the same share of the electrons above it.

| Phase | Binding energy (eV) | In LAK (eV) | Height (b/eV per atom) | Made of |
| --- | --- | --- | --- | --- |
| CaBr2 | 1.0 ± <0.1 | 1.0 | 1720 | Br p 99% |
| CaBr2 | 13.4 ± <0.1 | 13.4 | 2130 | Br s 99% |
| CaBr2 | 20.7 ± 0.2 | 20.9 | 3340 | Ca p 100% |

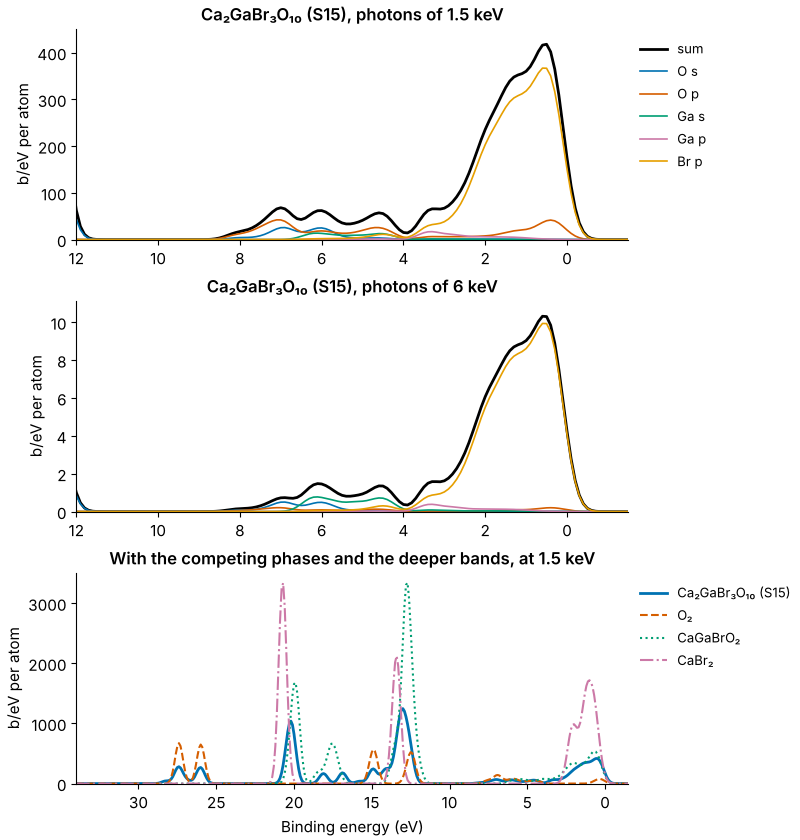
The valence photoemission of Ca2GaBr3O10 (S15) in r²SCAN without spin–orbit coupling, by orbital at two photon energies, and beside its competing phases. Each crystal's energies are counted from its own valence top, or Fermi level if it has no gap, and lines are drawn 0.6 eV wide. The first two panels are scaled to the upper band, so a deeper peak may run off them.

### Wall times

Each is the whole time from the start to the converged result. Like runs can differ several times over from one machine to another.

```
VASP, r²SCAN, valence states, Ca2GaBr3O10 (S15), 64 atoms, 500 eV, 4×3×2 k-points: 30.6 min on 60 virtual CPU cores (AMD EPYC)
VASP, LAK, valence states, Ca2GaBr3O10 (S15), 64 atoms, 500 eV, 4×3×2 k-points: 48.3 min on 60 virtual CPU cores (Intel(R) Xeon(R) Processor)
VASP, r²SCAN, valence states, O2, 4 atoms, 500 eV, 9×8×5 k-points: 0.68 min on 16 virtual CPU cores (AMD EPYC)
VASP, LAK, valence states, O2, 4 atoms, 500 eV, 9×8×5 k-points: 0.73 min on 16 virtual CPU cores (Intel(R) Xeon(R) Processor)
VASP, r²SCAN, valence states, CaGaBrO2, 10 atoms, 500 eV, 8×6×3 k-points: 2.7 min on 16 virtual CPU cores (AMD EPYC)
VASP, LAK, valence states, CaGaBrO2, 10 atoms, 500 eV, 8×6×3 k-points: 1.3 min on 16 virtual CPU cores (AMD EPYC)
VASP, r²SCAN, valence states, CaBr2, 3 atoms, 500 eV, 8×8×5 k-points: 0.42 min on 16 virtual CPU cores (AMD EPYC)
VASP, LAK, valence states, CaBr2, 3 atoms, 500 eV, 8×8×5 k-points: 0.52 min on 16 virtual CPU cores (AMD EPYC)
```

## X-ray absorption at the K edges of Ca2GaBr3O10, polymorph S15

At a K edge an X-ray lifts a 1s electron into the empty states that have p character at the same atom. The edge's place follows the atom's charge, and its shape the neighbours' arrangement, so it is a fingerprint of the site that needs no long-range order. An electron-loss spectrum at small angles has the same shape.

The hole pulls those states down, so it is put in. For each absorbing site a supercell is converged in r²SCAN at a cutoff of 450 eV, with the atoms held and one electron taken from that atom's 1s shell. With that density held, many more bands are found on a mesh at least as fine, and VASP sums the dipole transitions into the imaginary permittivity ε₂. It prints that multiplied by the factor CH_AMPLIFICATION, and the cross-section is σ = ωε₂V/c, with V the supercell's volume.

A transition's energy is the cost of making the hole, plus the empty level's own energy, which in a metal is counted from the Fermi level. That holds a constant of the absorber's PAW file, so only differences between crystals have meaning. The absorbing atom can have a fuller PAW file than the others, with its hole or without, so one supercell's energy and count of electrons can differ from one absorbing element to the next. The holes are made on sites that are picked to differ in the ground state's core levels and in neighbours, and each stands for the sites that are most like it in both. Quadrupole transitions, spin–orbit coupling, vibrations, multiplets and the hole's lifetime are left out.

Polymorph S15 has the space group P1 and 64 atoms in its cell.

Spins in S15 are parallel (ferromagnetic), as relaxed, which need not be the lowest order; in O2 are parallel (ferromagnetic), as relaxed, which need not be the lowest order. No phase here has a Hubbard U.

For reference, O2, CaGaBrO2 and CaBr2 are relaxed in the same way and put through the same calculation. They made up the lowest mixture of competing phases at 0 K in the learned potential of the structure search. DFT may favour another mixture, so a sample that split could hold other phases, with other spectra.

### Ca2GaBr3O10, polymorph S15

Within 0.02 Å its space group is P1, and its cell of 64 atoms has these vectors in Å, which fix x, y and z: a₁ = (8.4020, 0.0015, 0.0184); a₂ = (-3.6340, 10.4213, -0.0341); a₃ = (-1.2390, -0.7224, 14.7681). Each atom's number in VASP's tables for this cell (a supercell has its own), its site and its fractional coordinates are:

(This output is printed above, under “Field gradients and hyperfine fields at the nuclei of Ca2GaBr3O10, polymorph S15”.)

(This table is printed above, under “Field gradients and hyperfine fields at the nuclei of Ca2GaBr3O10, polymorph S15”.)

Its holes are made in a supercell of 128 atoms, in which a hole's images lie at least 11.5 Å away. The electron leaves the cell, whose charge a uniform background cancels.

With this electronic permittivity, from r²SCAN for independent particles, the images' energy is 0.529 eV.

```
  frequency dependent      REAL DIELECTRIC FUNCTION (independent particle, no local field effects) density-density
     E(ev)        X           Y           Z
  ------------------------------------------------
    0.000000    2.827145    2.688261    2.821006
```

Only the diagonal is shown and used.

A hole in O20's 1s shell, on a 2×2×1 mesh, with a net moment of 64 μB before it. The net moment is held, since making a hole flips no spin. The settings with the hole are below, and then the last cycles without it and with it.

(This output is printed above, under “Core-level photoemission of Ca2GaBr3O10, polymorph S15”.)

The transitions use 1920 bands on a 3×2×2 mesh, and are amplified 10000 times. These are VASP's rows round the strongest, with the energy in eV on its own scale and ε₂ along xx, yy and zz, cut of the off-diagonal columns, which aren't used:

```
    517.184030209249      0.007180190809      0.013301142911      0.005383959839
    517.206122946547      0.032322556298      0.059992892335      0.024199634948
    517.228215683844      0.108173562493      0.201377259116      0.080854058851
    517.250308421142      0.274061069724      0.512177519495      0.204514521634
    517.272401158440      0.529966485322      0.994725878182      0.394905230611
    517.294493895737      0.780883958174      1.472012846249      0.581130842068
    517.316586633035      0.870029472866      1.646556091483      0.646722880878
    517.338679370332      0.725254839494      1.377296176559      0.538538412963
    517.360772107630      0.446496272611      0.850339369607      0.331240023649
    517.382864844928      0.199951816385      0.381656202032      0.148225417809
    517.404957582225      0.064106111814      0.122565966835      0.047494897199
    517.427050319523      0.014500577576      0.027756629548      0.010738693895
    517.449143056821      0.002286577289      0.004380371936      0.001692867662
```

In the strongest row the mean of xx, yy and zz is 1.05, so before any further broadening σ = 517.3 eV × (1.05/10000) × 2587 Å³/(ħc = 1973.3 eV Å) = 7.15 Mb, as 1 Å² is 100 Mb. The table's scale differs from the bands' by a constant, and on theirs that row is at 2.61 eV.

With the PAW file's arbitrary constant, the hole changes the energy by (-1273.789) − (-1146.175) = -127.613 eV, and the lowest empty level is at 0.685 eV. So on the scale with that constant, which isn't the photon's energy, the transitions begin at -126.929 eV. This site stands for O17, O18, O19, O20, O37, O38, O39, O40.

A hole in O35's 1s shell, on a 2×2×1 mesh, with a net moment of 64 μB before it. The atom's own moment goes from 0.58 to 0.17 μB. The net moment is held, since making a hole flips no spin. The hole pulls an empty level down to the valence top or below it, and the gap, which is negative if an empty level of one spin lies under a filled one of the other, goes from 2.02 to 1.28 eV. Electrons flow into that level, and the charge may spread. The settings with the hole are below, and then the last cycles without it and with it.

(This output is printed above, under “Core-level photoemission of Ca2GaBr3O10, polymorph S15”.)

The transitions use 1920 bands on a 3×2×2 mesh, and are amplified 10000 times. These are VASP's rows round the strongest, with the energy in eV on its own scale and ε₂ along xx, yy and zz, cut of the off-diagonal columns, which aren't used:

```
    514.651747125109      0.006933723458      0.000714484017      0.005202223199
    514.674054362158      0.055524467972      0.005721510783      0.041658811222
    514.696361599206      0.298619596358      0.030771235250      0.224047845908
    514.718668836255      1.078619351323      0.111146334330      0.809264851346
    514.740976073303      2.616580575541      0.269625744854      1.963164018126
    514.763283310352      4.263006716612      0.439282162544      3.198442085317
    514.785590547400      4.664594713748      0.480664195633      3.499744922550
    514.807897784449      3.427897333432      0.353228687320      2.571877532668
    514.830205021497      1.691833751434      0.174335627126      1.269346427742
    514.852512258545      0.560794244654      0.057787287900      0.420751846313
    514.874819495594      0.124843343785      0.012864545762      0.093667273078
    514.897126732642      0.018665654134      0.001923413129      0.014004438512
    514.919433969691      0.001874290960      0.000193137528      0.001406240170
```

In the strongest row the mean of xx, yy and zz is 2.88, so before any further broadening σ = 514.8 eV × (2.88/10000) × 2587 Å³/(ħc = 1973.3 eV Å) = 19.4 Mb, as 1 Å² is 100 Mb. The table's scale differs from the bands' by a constant, and on theirs that row is at 0.08 eV.

With the PAW file's arbitrary constant, the hole changes the energy by (-1269.755) − (-1146.262) = -123.494 eV, and the lowest empty level is at 0.075 eV. So on the scale with that constant, which isn't the photon's energy, the transitions begin at -123.418 eV. This site stands for O1, O2, O3, O4, O5, O6, O7, O8, O9, O10, O11, O12, O13, O14, O15, O16, O21, O22, O23, O24, O25, O26, O27, O28, O29, O30, O31, O32, O33, O34, O35, O36.

A hole in Ca5's 1s shell, on a 2×2×1 mesh, with a net moment of 64 μB before it. The net moment is held, since making a hole flips no spin. The settings with the hole are below, and then the last cycles without it and with it.

```
ENCUT = 450
LREAL = Auto
NBANDS = 453
ISMEAR = 0
SIGMA = 0.03
ISPIN = 2
NELECT = 802.0
METAGGA = R2SCAN
ICORELEVEL = 2
CLNT = 2
CLN = 1
CLL = 0
CLZ = 1
NUPDOWN = 64

       N       E                     dE             d eps       ncg     rms          rms(c)
DAV:  22    -0.115115185694E+04    0.20769E-04   -0.22557E-03 10530   0.111E-01    0.711E-02
DAV:  23    -0.115115190489E+04   -0.47948E-04   -0.98680E-04  7440   0.618E-02
   1 F= -.11511519E+04 E0= -.11511519E+04  d E =-.313034E-24  mag=    64.0000
the core state eigenenergies are
  81-  1s  -3982.5441  2s   -419.2590  2p   -340.0043

       N       E                     dE             d eps       ncg     rms          rms(c)
DAV:  24    -0.119252715603E+04   -0.23209E-04   -0.20850E-03 10365   0.115E-01    0.120E-01
DAV:  25    -0.119252711926E+04    0.36766E-04   -0.68503E-04  7950   0.535E-02
   1 F= -.11925271E+04 E0= -.11925271E+04  d E =-.345088E-11  mag=    64.0000
```

The transitions use 1920 bands on a 3×2×2 mesh, and are amplified 600000 times. These are VASP's rows round the strongest, with the energy in eV on its own scale and ε₂ along xx, yy and zz, cut of the off-diagonal columns, which aren't used:

```
   3952.054291294344      0.153370513404      0.045263721886      0.073247355095
   3952.079638394250      0.146625407307      0.045090400507      0.099974176767
   3952.104985494156      0.112228297518      0.046726945617      0.123135024416
   3952.130332594062      0.069401375287      0.049879328834      0.157706683790
   3952.155679693968      0.038973251421      0.057245895899      0.219442383843
   3952.181026793874      0.025201305569      0.069074403314      0.287866309650
   3952.206373893780      0.021053954814      0.078499794035      0.318356956088
   3952.231720993685      0.019787408211      0.078884912204      0.291063949411
   3952.257068093591      0.018912687550      0.069889538744      0.229144029319
   3952.282415193497      0.018197385318      0.055809072556      0.167922911707
   3952.307762293403      0.018274914070      0.043328780400      0.123301263436
   3952.333109393309      0.019243623944      0.038445084322      0.094479930466
   3952.358456493214      0.020071920469      0.042546035572      0.078101161816
```

In the strongest row the mean of xx, yy and zz is 0.139, so before any further broadening σ = 3952.2 eV × (0.139/600000) × 2587 Å³/(ħc = 1973.3 eV Å) = 0.12 Mb, as 1 Å² is 100 Mb. The table's scale differs from the bands' by a constant, and on theirs that row is at 5.06 eV.

With the PAW file's arbitrary constant, the hole changes the energy by (-1192.527) − (-1151.152) = -41.375 eV, and the lowest empty level is at 0.857 eV. So on the scale with that constant, which isn't the photon's energy, the transitions begin at -40.518 eV. This site stands for Ca1, Ca5.

A hole in Ca8's 1s shell, on a 2×2×1 mesh, with a net moment of 64 μB before it. The net moment is held, since making a hole flips no spin. The settings with the hole are below, and then the last cycles without it and with it.

```
ENCUT = 450
LREAL = Auto
NBANDS = 453
ISMEAR = 0
SIGMA = 0.03
ISPIN = 2
NELECT = 802.0
METAGGA = R2SCAN
ICORELEVEL = 2
CLNT = 2
CLN = 1
CLL = 0
CLZ = 1
NUPDOWN = 64

       N       E                     dE             d eps       ncg     rms          rms(c)
DAV:  22    -0.115115036966E+04   -0.78282E-04   -0.23483E-03 10875   0.112E-01    0.731E-02
DAV:  23    -0.115115039258E+04   -0.22917E-04   -0.76897E-04  7380   0.601E-02
   1 F= -.11511504E+04 E0= -.11511504E+04  d E =-.149142E-26  mag=    64.0000
the core state eigenenergies are
  81-  1s  -3982.6641  2s   -419.3814  2p   -340.1266

       N       E                     dE             d eps       ncg     rms          rms(c)
DAV:  19    -0.119234096708E+04    0.26703E-03   -0.70089E-04  8100   0.851E-02    0.676E-01
DAV:  20    -0.119234094144E+04    0.25645E-04   -0.33589E-04  5385   0.419E-02
   1 F= -.11923409E+04 E0= -.11923409E+04  d E =-.144699E-29  mag=    64.0000
```

The transitions use 1920 bands on a 3×2×2 mesh, and are amplified 600000 times. These are VASP's rows round the strongest, with the energy in eV on its own scale and ε₂ along xx, yy and zz, cut of the off-diagonal columns, which aren't used:

```
   3954.968196213347      0.091580360920      0.126559335449      0.116634712769
   3954.993556024475      0.095987381476      0.120726678873      0.136426866201
   3955.018915835603      0.101158006911      0.120603867146      0.141369693527
   3955.044275646731      0.098685407571      0.119499685913      0.128901112989
   3955.069635457859      0.099998278723      0.121211337120      0.119178561587
   3955.094995268988      0.116325160029      0.125125805744      0.121384810718
   3955.120355080116      0.137107249539      0.117158481135      0.121148112199
   3955.145714891243      0.146286394747      0.094664382718      0.112441598581
   3955.171074702371      0.143286193784      0.072202556654      0.107068724944
   3955.196434513499      0.136942431625      0.057082532094      0.106131302773
   3955.221794324627      0.134576694566      0.048309072788      0.101650661145
   3955.247154135755      0.133720775528      0.047336960661      0.096366759433
   3955.272513946883      0.124403160929      0.052572116253      0.096041314563
```

In the strongest row the mean of xx, yy and zz is 0.125, so before any further broadening σ = 3955.1 eV × (0.125/600000) × 2587 Å³/(ħc = 1973.3 eV Å) = 0.108 Mb, as 1 Å² is 100 Mb. The table's scale differs from the bands' by a constant, and on theirs that row is at 7.97 eV.

With the PAW file's arbitrary constant, the hole changes the energy by (-1192.341) − (-1151.150) = -41.191 eV, and the lowest empty level is at 0.851 eV. So on the scale with that constant, which isn't the photon's energy, the transitions begin at -40.340 eV. This site stands for Ca2, Ca3, Ca4, Ca6, Ca7, Ca8.

A hole in Ga4's 1s shell, on a 2×2×1 mesh, with a net moment of 64 μB before it. The net moment is held, since making a hole flips no spin. The settings with the hole are below, and then the last cycles without it and with it.

```
ENCUT = 450
LREAL = Auto
NBANDS = 457
ISMEAR = 0
SIGMA = 0.03
ISPIN = 2
NELECT = 810.0
METAGGA = R2SCAN
ICORELEVEL = 2
CLNT = 3
CLN = 1
CLL = 0
CLZ = 1
NUPDOWN = 64

       N       E                     dE             d eps       ncg     rms          rms(c)
DAV:  22    -0.114616180585E+04    0.19967E-03   -0.45648E-03  9945   0.140E-01    0.628E-02
DAV:  23    -0.114616190528E+04   -0.99423E-04   -0.10968E-03  8235   0.728E-02
   1 F= -.11461619E+04 E0= -.11461619E+04  d E =-.264983E-21  mag=    64.0000
the core state eigenenergies are
  97-  1s -10289.9238  2s  -1278.4042  2p  -1116.1959  3s   -151.8616  3p   -101.8184

       N       E                     dE             d eps       ncg     rms          rms(c)
DAV:  16    -0.127831920952E+04    0.15628E-03   -0.99046E-04  8940   0.676E-02    0.480E-02
DAV:  17    -0.127831913214E+04    0.77372E-04   -0.19759E-04  5325   0.498E-02
   1 F= -.12783191E+04 E0= -.12783191E+04  d E =-.251449E-23  mag=    64.0000
```

The transitions use 1920 bands on a 3×2×2 mesh, and are amplified 4e+06 times. These are VASP's rows round the strongest, with the energy in eV on its own scale and ε₂ along xx, yy and zz, cut of the off-diagonal columns, which aren't used:

```
  10232.103320489845      0.000229203669      0.000693077940      0.000534285683
  10232.127841655238      0.002309806724      0.007468397496      0.004258951022
  10232.152362820632      0.015381017557      0.052517327327      0.021863818728
  10232.176883986025      0.067624335375      0.240495108978      0.073648154946
  10232.201405151420      0.196166796571      0.717739594221      0.166357644349
  10232.225926316813      0.376398455126      1.403354173309      0.257897087399
  10232.250447482207      0.482538432430      1.820824390151      0.282288049070
  10232.274968647600      0.423803849760      1.611048201124      0.228822135401
  10232.299489812993      0.268129467801      1.025592713400      0.150366729607
  10232.324010978387      0.132836364711      0.524902272047      0.101456198479
  10232.348532143780      0.063787796203      0.316774451656      0.125829098035
  10232.373053309175      0.055417580776      0.412235201885      0.264275603116
  10232.397574474568      0.081704174695      0.682719618639      0.523539266774
```

In the strongest row the mean of xx, yy and zz is 0.862, so before any further broadening σ = 10232.3 eV × (0.862/4e+06) × 2587 Å³/(ħc = 1973.3 eV Å) = 0.289 Mb, as 1 Å² is 100 Mb. The table's scale differs from the bands' by a constant, and on theirs that row is at 3.43 eV.

With the PAW file's arbitrary constant, the hole changes the energy by (-1278.319) − (-1146.162) = -132.157 eV, and the lowest empty level is at 0.768 eV. So on the scale with that constant, which isn't the photon's energy, the transitions begin at -131.389 eV. This site stands for Ga1, Ga2, Ga3, Ga4.

A hole in Br5's 1s shell, on a 2×2×1 mesh, with a net moment of 64 μB before it. The net moment is held, since making a hole flips no spin. The settings with the hole are below, and then the last cycles without it and with it.

```
ENCUT = 450
LREAL = Auto
NBANDS = 452
ISMEAR = 0
SIGMA = 0.03
ISPIN = 2
METAGGA = R2SCAN
ICORELEVEL = 2
CLNT = 4
CLN = 1
CLL = 0
CLZ = 1
NELECT = 800.0
NUPDOWN = 64

       N       E                     dE             d eps       ncg     rms          rms(c)
DAV:  22    -0.114618782727E+04    0.46006E-04   -0.37256E-03  8625   0.116E-01    0.660E-02
DAV:  23    -0.114618792675E+04   -0.99474E-04   -0.10746E-03  8880   0.791E-02
   1 F= -.11461879E+04 E0= -.11461879E+04  d E =-.500709E-22  mag=    64.0000
the core state eigenenergies are
 105-  1s -13387.3734  2s  -1752.8835  2p  -1549.8914  3s   -243.0178  3p   -177.6671
       3d    -69.0837

       N       E                     dE             d eps       ncg     rms          rms(c)
DAV:  14    -0.851719807352E+03   -0.13955E-04   -0.38382E-03 11010   0.136E-01    0.108E-01
DAV:  15    -0.851719714742E+03    0.92610E-04   -0.60606E-04  8280   0.588E-02
   1 F= -.85171971E+03 E0= -.85171971E+03  d E =-.403148E-12  mag=    64.0000
```

The transitions use 1920 bands on a 3×2×2 mesh, and are amplified 7e+06 times. These are VASP's rows round the strongest, with the energy in eV on its own scale and ε₂ along xx, yy and zz, cut of the off-diagonal columns, which aren't used:

```
  13318.212167781137      0.001926676373      0.001502528221      0.062194244452
  13318.236750045484      0.003496750058      0.002658656286      0.108701038495
  13318.261332309832      0.009140607457      0.006882942356      0.268920445781
  13318.285914574180      0.027750821459      0.020683789283      0.791015271052
  13318.310496838527      0.067645518397      0.050003060682      1.904517559499
  13318.335079102875      0.116567374071      0.085548166343      3.253302517774
  13318.359661367223      0.140635786171      0.102506872961      3.884027661551
  13318.384243631572      0.122067682314      0.088593373907      3.331922113648
  13318.408825895918      0.078678703192      0.057303778945      2.129252748990
  13318.433408160266      0.038442249174      0.028472443322      1.039555122205
  13318.457990424615      0.014683782417      0.011232655489      0.399135476445
  13318.482572688963      0.004910581566      0.003913832074      0.132435199465
  13318.507154953310      0.001852690229      0.001517211623      0.047578066020
```

In the strongest row the mean of xx, yy and zz is 1.38, so before any further broadening σ = 13318.4 eV × (1.38/7e+06) × 2587 Å³/(ħc = 1973.3 eV Å) = 0.343 Mb, as 1 Å² is 100 Mb. The table's scale differs from the bands' by a constant, and on theirs that row is at 2.00 eV.

With the PAW file's arbitrary constant, the hole changes the energy by (-851.720) − (-1146.188) = 294.468 eV, and the lowest empty level is at 0.247 eV. So on the scale with that constant, which isn't the photon's energy, the transitions begin at 294.715 eV. This site stands for Br1, Br5, Br7, Br11.

A hole in Br12's 1s shell, on a 2×2×1 mesh, with a net moment of 64 μB before it. The net moment is held, since making a hole flips no spin. The settings with the hole are below, and then the last cycles without it and with it.

```
ENCUT = 450
LREAL = Auto
NBANDS = 452
ISMEAR = 0
SIGMA = 0.03
ISPIN = 2
METAGGA = R2SCAN
ICORELEVEL = 2
CLNT = 4
CLN = 1
CLL = 0
CLZ = 1
NELECT = 800.0
NUPDOWN = 64

       N       E                     dE             d eps       ncg     rms          rms(c)
DAV:  22    -0.114618685374E+04    0.19093E-04   -0.50185E-03  9015   0.129E-01    0.804E-02
DAV:  23    -0.114618691382E+04   -0.60074E-04   -0.10642E-03  8655   0.770E-02
   1 F= -.11461869E+04 E0= -.11461869E+04  d E =-.311267E-21  mag=    64.0000
the core state eigenenergies are
 105-  1s -13386.9773  2s  -1752.5104  2p  -1549.5153  3s   -242.6778  3p   -177.3281
       3d    -68.7482

       N       E                     dE             d eps       ncg     rms          rms(c)
DAV:  16    -0.852140319679E+03    0.61946E-03   -0.41204E-03 10275   0.143E-01    0.725E-02
DAV:  17    -0.852140305337E+03    0.14342E-04   -0.87722E-04  8790   0.592E-02
   1 F= -.85214031E+03 E0= -.85214031E+03  d E =-.108888E-22  mag=    64.0000
```

The transitions use 1920 bands on a 3×2×2 mesh, and are amplified 7e+06 times. These are VASP's rows round the strongest, with the energy in eV on its own scale and ε₂ along xx, yy and zz, cut of the off-diagonal columns, which aren't used:

```
  13321.227457350373      0.169657474133      0.053857903202      0.160601158599
  13321.252039913670      0.129012886837      0.041934681957      0.195079915180
  13321.276622476968      0.096809970799      0.036433944674      0.225966151765
  13321.301205040267      0.087869223924      0.037973744410      0.282524695711
  13321.325787603564      0.097621812868      0.048068035119      0.398902924065
  13321.350370166861      0.105459848057      0.064146769077      0.544902234109
  13321.374952730159      0.100534814025      0.078721807273      0.626625864853
  13321.399535293458      0.088133112496      0.086256936156      0.578208333291
  13321.424117856755      0.074760098310      0.087941088297      0.437125602489
  13321.448700420053      0.063091268397      0.090848276675      0.298345428674
  13321.473282983350      0.055279916047      0.103756623550      0.216181968746
  13321.497865546649      0.051874638410      0.130260175988      0.182217171151
  13321.522448109947      0.052410569278      0.160844901083      0.169427962910
```

In the strongest row the mean of xx, yy and zz is 0.269, so before any further broadening σ = 13321.4 eV × (0.269/7e+06) × 2587 Å³/(ħc = 1973.3 eV Å) = 0.067 Mb, as 1 Å² is 100 Mb. The table's scale differs from the bands' by a constant, and on theirs that row is at 5.02 eV.

With the PAW file's arbitrary constant, the hole changes the energy by (-852.140) − (-1146.187) = 294.047 eV, and the lowest empty level is at 0.310 eV. So on the scale with that constant, which isn't the photon's energy, the transitions begin at 294.357 eV. This site stands for Br2, Br3, Br4, Br6, Br8, Br9, Br10, Br12.

### O2, a competing phase

Within 0.02 Å its space group is P-1, and its cell of 4 atoms has these vectors in Å, which fix x, y and z: a₁ = (3.2551, -0.1477, 0.0544); a₂ = (1.4373, 3.6918, 0.1393); a₃ = (0.0610, 1.5170, 5.4462). Each atom's number in VASP's tables for this cell (a supercell has its own), its site and its fractional coordinates are:

```
  1 O1    0.87674 0.15611 0.98715
  2 O1    0.12326 0.84389 0.01285
  3 O2    0.62043 0.84243 0.51467
  4 O2    0.37957 0.15757 0.48533
```

| Site | Atoms in the cell | Neighbours (within 1.2 times either atom's nearest, as they are or scaled by covalent radii, with no atom but hydrogen between; a cation among anions lists only those) |
| --- | --- | --- |
| O1 | 2 | 1 O at 1.21 Å |
| O2 | 2 | 1 O at 1.21 Å |

Its holes are made in a supercell of 32 atoms, in which a hole's images lie at least 8.3 Å away. The electron leaves the cell, whose charge a uniform background cancels.

With this electronic permittivity, from r²SCAN for independent particles, the images' energy is 1.309 eV.

(This output is printed above, under “Core-level photoemission of Ca2GaBr3O10, polymorph S15”.)

A hole in O2's 1s shell, on a 3×3×2 mesh, with a net moment of 32 μB before it. The atom's own moment goes from 0.58 to 0.33 μB. The net moment is held, since making a hole flips no spin. The hole pulls an empty level down to the valence top or below it, and the gap, which is negative if an empty level of one spin lies under a filled one of the other, goes from 2.24 to -3.89 eV. Electrons flow into that level, and the charge may spread. The settings with the hole are below, and then the last cycles without it and with it.

(This output is printed above, under “Core-level photoemission of Ca2GaBr3O10, polymorph S15”.)

The transitions use 416 bands on a 4×4×3 mesh, and are amplified 10000 times. These are VASP's rows round the strongest, with the energy in eV on its own scale and ε₂ along xx, yy and zz, cut of the off-diagonal columns, which aren't used:

```
    508.148109672562      0.017684338183      0.001225419767      0.028193491238
    508.172205457940      0.133078325063      0.011684460816      0.204401358173
    508.196301243318      1.073201128363      0.096743006789      1.538767089188
    508.220397028696      5.546789517575      0.507732103218      7.411319992070
    508.244492814073     18.069160709154      1.676862315089     22.475421929404
    508.268588599451     37.079389084112      3.484319690074     42.900221775038
    508.292684384829     47.925228354119      4.554820600537     51.544283549586
    508.316780170207     39.010111546668      3.745717407537     38.985840574031
    508.340875955584     19.994824745482      1.937708385041     18.564199180948
    508.364971740962      6.452579804265      0.630539202385      5.565791986010
    508.389067526340      1.310915576043      0.129058886858      1.050747645812
    508.413163311718      0.167646398314      0.016614948011      0.124919518473
    508.437259097095      0.013494197497      0.001345332260      0.009353247244
```

In the strongest row the mean of xx, yy and zz is 34.7, so before any further broadening σ = 508.3 eV × (34.7/10000) × 528 Å³/(ħc = 1973.3 eV Å) = 47.2 Mb, as 1 Å² is 100 Mb. The table's scale differs from the bands' by a constant, and on theirs that row is at -6.41 eV.

With the PAW file's arbitrary constant, the hole changes the energy by (-310.070) − (-190.206) = -119.864 eV, and the lowest empty level is at -6.417 eV. So on the scale with that constant, which isn't the photon's energy, the transitions begin at -126.281 eV. This site stands for O1, O2.

### CaGaBrO2, a competing phase

Within 0.02 Å its space group is C2/m, and its cell of 10 atoms has these vectors in Å, which fix x, y and z: a₁ = (0.0000, -3.8251, 0.0000); a₂ = (-5.0188, 1.9125, -0.0050); a₃ = (1.9912, 0.0000, -8.7492). Each atom's number in VASP's tables for this cell (a supercell has its own), its site and its fractional coordinates are:

(This output is printed above, under “Field gradients and hyperfine fields at the nuclei of Ca2GaBr3O10, polymorph S15”.)

(This table is printed above, under “Field gradients and hyperfine fields at the nuclei of Ca2GaBr3O10, polymorph S15”.)

Its holes are made in a supercell of 50 atoms, in which a hole's images lie at least 9.8 Å away. The electron leaves the cell, whose charge a uniform background cancels.

With this electronic permittivity, from r²SCAN for independent particles, the images' energy is 0.618 eV.

(This output is printed above, under “Core-level photoemission of Ca2GaBr3O10, polymorph S15”.)

A hole in O1's 1s shell, on a 2×2×2 mesh. The settings with the hole are below, and then the last cycles without it and with it.

(This output is printed above, under “Core-level photoemission of Ca2GaBr3O10, polymorph S15”.)

The transitions use 624 bands on a 3×3×3 mesh, and are amplified 10000 times. These are VASP's rows round the strongest, with the energy in eV on its own scale and ε₂ along xx, yy and zz, cut of the off-diagonal columns, which aren't used:

```
    521.148885279553      1.154479120862      0.104780649026      0.018888217875
    521.169444498421      0.962151284405      0.303837040132      0.018160246259
    521.190003717289      0.779594535016      0.805225133801      0.019669727533
    521.210562936157      0.777569348870      1.714282876683      0.026512103206
    521.231122155025      0.969772236122      2.861984948191      0.036637022909
    521.251681373893      1.160942781781      3.734573026055      0.043209489506
    521.272240592761      1.133965671604      3.810985297512      0.040772295701
    521.292799811629      0.858544245424      3.104944321465      0.030515369279
    521.313359030497      0.499764088578      2.227790014917      0.018843718989
    521.333918249365      0.231910710387      1.754675351380      0.011073641472
    521.354477468233      0.098667884206      1.685727345398      0.007786377661
    521.375036687101      0.050577333950      1.639068497932      0.006958145401
    521.395595905969      0.039203808746      1.371744947201      0.008071448818
```

In the strongest row the mean of xx, yy and zz is 1.66, so before any further broadening σ = 521.3 eV × (1.66/10000) × 840 Å³/(ħc = 1973.3 eV Å) = 3.69 Mb, as 1 Å² is 100 Mb. The table's scale differs from the bands' by a constant, and on theirs that row is at 6.57 eV.

With the PAW file's arbitrary constant, the hole changes the energy by (-688.830) − (-559.356) = -129.474 eV, and the lowest empty level is at 4.786 eV. So on the scale with that constant, which isn't the photon's energy, the transitions begin at -124.688 eV. This site stands for O1.

A hole in O2's 1s shell, on a 2×2×2 mesh. The settings with the hole are below, and then the last cycles without it and with it.

(This output is printed above, under “Core-level photoemission of Ca2GaBr3O10, polymorph S15”.)

The transitions use 624 bands on a 3×3×3 mesh, and are amplified 10000 times. These are VASP's rows round the strongest, with the energy in eV on its own scale and ε₂ along xx, yy and zz, cut of the off-diagonal columns, which aren't used:

```
    520.724565986838      0.045772221959      0.000101854194      0.001770731584
    520.745135217700      0.202869686569      0.000463014707      0.008662756494
    520.765704448562      0.656492983681      0.001528460192      0.030974472145
    520.786273679423      1.567717149393      0.003707966802      0.081936707364
    520.806842910285      2.811242734566      0.006758288770      0.163495647494
    520.827412141147      3.895278062090      0.009613923090      0.253238247171
    520.847981372008      4.353868764853      0.011265735945      0.315423736213
    520.868550602870      4.126781301868      0.011439712045      0.325707749366
    520.889119833732      3.418075343665      0.010310335033      0.281789070985
    520.909689064593      2.440072721207      0.008737625362      0.203035963756
    520.930258295455      1.443035695437      0.009407312377      0.126213367681
    520.950827526317      0.711551335116      0.016460913730      0.086950574392
    520.971396757178      0.389948701957      0.031824597978      0.094554253132
```

In the strongest row the mean of xx, yy and zz is 1.56, so before any further broadening σ = 520.8 eV × (1.56/10000) × 840 Å³/(ħc = 1973.3 eV Å) = 3.46 Mb, as 1 Å² is 100 Mb. The table's scale differs from the bands' by a constant, and on theirs that row is at 6.14 eV.

With the PAW file's arbitrary constant, the hole changes the energy by (-688.981) − (-559.357) = -129.624 eV, and the lowest empty level is at 4.876 eV. So on the scale with that constant, which isn't the photon's energy, the transitions begin at -124.748 eV. This site stands for O2.

A hole in Ca1's 1s shell, on a 2×2×2 mesh. The settings with the hole are below, and then the last cycles without it and with it.

```
ENCUT = 450
LREAL = Auto
NBANDS = 159
ISMEAR = 0
SIGMA = 0.03
NELECT = 302.0
METAGGA = R2SCAN
ICORELEVEL = 2
CLNT = 2
CLN = 1
CLL = 0
CLZ = 1

       N       E                     dE             d eps       ncg     rms          rms(c)
DAV:   7    -0.564341107149E+03    0.37560E-04   -0.51144E-04  3448   0.875E-02    0.385E-02
DAV:   8    -0.564341083055E+03    0.24094E-04   -0.54638E-05  1720   0.487E-02
   1 F= -.56434108E+03 E0= -.56434108E+03  d E =-.160916E-12
the core state eigenenergies are
  21-  1s  -3979.9154  2s   -416.6496  2p   -337.3929

       N       E                     dE             d eps       ncg     rms          rms(c)
DAV:  26    -0.608416520065E+03    0.23313E-03   -0.50972E-04  3056   0.967E-02    0.105E-01
DAV:  27    -0.608416502230E+03    0.17835E-04   -0.14595E-04  2000   0.457E-02
   1 F= -.60841650E+03 E0= -.60841650E+03  d E =-.183809E-25
```

The transitions use 624 bands on a 3×3×3 mesh, and are amplified 600000 times. These are VASP's rows round the strongest, with the energy in eV on its own scale and ε₂ along xx, yy and zz, cut of the off-diagonal columns, which aren't used:

```
   3960.568050073955      0.229390155800      0.451629996429      0.149304951688
   3960.593135269769      0.229922573369      0.478872577893      0.205496576442
   3960.618220465583      0.231975610508      0.479810371494      0.228582254627
   3960.643305661397      0.270078831053      0.501824835424      0.218125645698
   3960.668390857211      0.336706130586      0.594818635181      0.201270398040
   3960.693476053026      0.391871373425      0.689920442121      0.194095432772
   3960.718561248840      0.423321599756      0.704702120427      0.186812846704
   3960.743646444654      0.426900720144      0.645541328581      0.161341647339
   3960.768731640468      0.386091503447      0.542965915553      0.131352992478
   3960.793816836282      0.328712872205      0.418386228898      0.133330648485
   3960.818902032096      0.315420541038      0.322366747875      0.179094356576
   3960.843987227910      0.355717510487      0.296655479671      0.250851345632
   3960.869072423724      0.400252308599      0.312553269189      0.317931573278
```

In the strongest row the mean of xx, yy and zz is 0.438, so before any further broadening σ = 3960.7 eV × (0.438/600000) × 840 Å³/(ħc = 1973.3 eV Å) = 0.123 Mb, as 1 Å² is 100 Mb. The table's scale differs from the bands' by a constant, and on theirs that row is at 13.57 eV.

With the PAW file's arbitrary constant, the hole changes the energy by (-608.417) − (-564.341) = -44.075 eV, and the lowest empty level is at 3.901 eV. So on the scale with that constant, which isn't the photon's energy, the transitions begin at -40.174 eV. This site stands for Ca1.

A hole in Ga1's 1s shell, on a 2×2×2 mesh. The settings with the hole are below, and then the last cycles without it and with it.

```
ENCUT = 450
LREAL = Auto
NBANDS = 163
ISMEAR = 0
SIGMA = 0.03
NELECT = 310.0
METAGGA = R2SCAN
ICORELEVEL = 2
CLNT = 3
CLN = 1
CLL = 0
CLZ = 1

       N       E                     dE             d eps       ncg     rms          rms(c)
DAV:   8    -0.559255464164E+03    0.53997E-04   -0.16459E-04  1920   0.631E-02    0.422E-02
DAV:   9    -0.559255479265E+03   -0.15101E-04   -0.48155E-04  3128   0.703E-02
   1 F= -.55925548E+03 E0= -.55925548E+03  d E =-.331763E-14
the core state eigenenergies are
  31-  1s -10287.2783  2s  -1275.7147  2p  -1113.5082  3s   -149.2465  3p    -99.2052

       N       E                     dE             d eps       ncg     rms          rms(c)
DAV:  13    -0.694137219690E+03    0.67960E-04   -0.90451E-04  3720   0.131E-01    0.308E-02
DAV:  14    -0.694137261252E+03   -0.41562E-04   -0.11789E-04  1728   0.636E-02
   1 F= -.69413726E+03 E0= -.69413726E+03  d E =-.873549E-29
```

The transitions use 640 bands on a 3×3×3 mesh, and are amplified 4e+06 times. These are VASP's rows round the strongest, with the energy in eV on its own scale and ε₂ along xx, yy and zz, cut of the off-diagonal columns, which aren't used:

```
  10239.051790131136      0.651364879831      1.152537064317      0.529778345948
  10239.076212962724      0.649668528580      1.131593774439      0.589517054637
  10239.100635794313      0.629424234941      1.467155244957      0.661908904627
  10239.125058625901      0.614625297129      2.314025471975      0.687446814245
  10239.149481457491      0.563235917410      3.379436333965      0.624426848406
  10239.173904289079      0.489972388846      4.099299928820      0.542736602927
  10239.198327120666      0.486708151834      4.155991110021      0.530871122403
  10239.222749952256      0.593088228224      3.548720104911      0.532066857967
  10239.247172783844      0.768503164986      2.584093671187      0.458331154329
  10239.271595615433      0.906142468647      1.814933870536      0.356997895503
  10239.296018447021      0.906451452169      1.526788359734      0.308458562784
  10239.320441278611      0.809832112734      1.633151386130      0.308429411225
  10239.344864110199      0.701785058380      1.835215117383      0.302865434169
```

In the strongest row the mean of xx, yy and zz is 1.72, so before any further broadening σ = 10239.2 eV × (1.72/4e+06) × 840 Å³/(ħc = 1973.3 eV Å) = 0.188 Mb, as 1 Å² is 100 Mb. The table's scale differs from the bands' by a constant, and on theirs that row is at 10.37 eV.

With the PAW file's arbitrary constant, the hole changes the energy by (-694.137) − (-559.255) = -134.882 eV, and the lowest empty level is at 4.347 eV. So on the scale with that constant, which isn't the photon's energy, the transitions begin at -130.535 eV. This site stands for Ga1.

A hole in Br1's 1s shell, on a 2×2×2 mesh. The settings with the hole are below, and then the last cycles without it and with it.

```
ENCUT = 450
LREAL = Auto
NBANDS = 158
ISMEAR = 0
SIGMA = 0.03
METAGGA = R2SCAN
ICORELEVEL = 2
CLNT = 4
CLN = 1
CLL = 0
CLZ = 1
NELECT = 300.0

       N       E                     dE             d eps       ncg     rms          rms(c)
DAV:  11    -0.559370647203E+03   -0.12981E-04   -0.54360E-04  3088   0.683E-02    0.237E-02
DAV:  12    -0.559370649822E+03   -0.26187E-05   -0.31378E-05  1496   0.330E-02
   1 F= -.55937065E+03 E0= -.55937065E+03  d E =-.420381E-14
the core state eigenenergies are
  41-  1s -13384.7466  2s  -1750.2762  2p  -1547.2816  3s   -240.4371  3p   -175.0872
       3d    -66.5068

       N       E                     dE             d eps       ncg     rms          rms(c)
DAV:  14    -0.267791533588E+03   -0.10024E-03   -0.10563E-03  3704   0.103E-01    0.387E-02
DAV:  15    -0.267791525021E+03    0.85667E-05   -0.44149E-05  1728   0.453E-02
   1 F= -.26779153E+03 E0= -.26779153E+03  d E =-.672849E-12
```

The transitions use 624 bands on a 3×3×3 mesh, and are amplified 7e+06 times. These are VASP's rows round the strongest, with the energy in eV on its own scale and ε₂ along xx, yy and zz, cut of the off-diagonal columns, which aren't used:

```
  13324.357470315219      0.126041773349      0.515638873223      0.435817461114
  13324.381802979180      0.135506338098      0.643551759681      0.553246945980
  13324.406135643141      0.174177343801      0.789714032069      0.738664196958
  13324.430468307100      0.213769346821      0.915078254614      0.909901736332
  13324.454800971062      0.241220338437      0.945492244192      1.019503881336
  13324.479133635023      0.266294685317      0.879621545265      1.114062897020
  13324.503466298982      0.294401704854      0.780530556630      1.210307286078
  13324.527798962943      0.313536341575      0.671163556226      1.231474381226
  13324.552131626904      0.323099843107      0.553358745761      1.151593075650
  13324.576464290863      0.333121387073      0.436992112716      1.050993045051
  13324.600796954825      0.349627629061      0.341755444978      0.998035364065
  13324.625129618786      0.383976780529      0.293745141716      0.986768657906
  13324.649462282745      0.435830654795      0.289445935411      0.967480771835
```

In the strongest row the mean of xx, yy and zz is 0.762, so before any further broadening σ = 13324.5 eV × (0.762/7e+06) × 840 Å³/(ħc = 1973.3 eV Å) = 0.0617 Mb, as 1 Å² is 100 Mb. The table's scale differs from the bands' by a constant, and on theirs that row is at 8.14 eV.

With the PAW file's arbitrary constant, the hole changes the energy by (-267.792) − (-559.371) = 291.579 eV, and the lowest empty level is at 5.141 eV. So on the scale with that constant, which isn't the photon's energy, the transitions begin at 296.720 eV. This site stands for Br1.

### CaBr2, a competing phase

Within 0.02 Å its space group is R-3m, and its cell of 3 atoms has these vectors in Å, which fix x, y and z: a₁ = (-4.2290, 0.0000, 0.0000); a₂ = (2.1145, -3.6624, 0.0000); a₃ = (2.1145, 1.2208, 6.2474). Each atom's number in VASP's tables for this cell (a supercell has its own), its site and its fractional coordinates are:

```
  1 Ca1   0.00000 0.50000 0.50000
  2 Br1   0.50068 0.75034 0.25103
  3 Br1   0.49932 0.24966 0.74897
```

| Site | Atoms in the cell | Neighbours (within 1.2 times either atom's nearest, as they are or scaled by covalent radii, with no atom but hydrogen between; a cation among anions lists only those) |
| --- | --- | --- |
| Ca1 | 1 | 6 Br at 2.89 Å |
| Br1 | 2 | 3 Ca at 2.89 Å |

Its holes are made in a supercell of 33 atoms, in which a hole's images lie at least 10.8 Å away. The electron leaves the cell, whose charge a uniform background cancels.

With this electronic permittivity, from r²SCAN for independent particles, the images' energy is 0.621 eV.

(This output is printed above, under “Core-level photoemission of Ca2GaBr3O10, polymorph S15”.)

A hole in Ca1's 1s shell, on a 2×2×2 mesh. The settings with the hole are below, and then the last cycles without it and with it.

```
ENCUT = 450
LREAL = Auto
NBANDS = 130
ISMEAR = 0
SIGMA = 0.03
NELECT = 244.0
METAGGA = R2SCAN
ICORELEVEL = 2
CLNT = 1
CLN = 1
CLL = 0
CLZ = 1

       N       E                     dE             d eps       ncg     rms          rms(c)
DAV:   8    -0.450062101024E+03   -0.36469E-04   -0.16577E-04  1848   0.566E-02    0.172E-02
DAV:   9    -0.450062103689E+03   -0.26652E-05   -0.53871E-05  1392   0.501E-02
   1 F= -.45006210E+03 E0= -.45006210E+03  d E =-.595116E-12
the core state eigenenergies are
   1-  1s  -3982.4914  2s   -419.2159  2p   -339.9604

       N       E                     dE             d eps       ncg     rms          rms(c)
DAV:  14    -0.491746018703E+03   -0.22701E-05   -0.34970E-04  2408   0.517E-02    0.145E-01
DAV:  15    -0.491745994072E+03    0.24631E-04   -0.58137E-05  1432   0.431E-02
   1 F= -.49174599E+03 E0= -.49174599E+03  d E =-.117965E-44
```

The transitions use 720 bands on a 3×3×3 mesh, and are amplified 600000 times. These are VASP's rows round the strongest, with the energy in eV on its own scale and ε₂ along xx, yy and zz, cut of the off-diagonal columns, which aren't used:

```
   3956.317978671920      0.233423555211      0.337264012687      0.122251635758
   3956.343197907917      0.232938768212      0.346967282608      0.142751315081
   3956.368417143914      0.323983603125      0.469174066078      0.212483612181
   3956.393636379911      0.450635284131      0.665125436860      0.346700935771
   3956.418855615908      0.550819502603      0.784235155059      0.506780397734
   3956.444074851905      0.637575749903      0.758980886487      0.651485062441
   3956.469294087903      0.710755370697      0.670085618107      0.736124889593
   3956.494513323900      0.712701611026      0.598220109878      0.681877465866
   3956.519732559897      0.653074512855      0.560417647686      0.523035091015
   3956.544951795894      0.623731424043      0.564162830866      0.422396056869
   3956.570171031891      0.642741940944      0.584781343221      0.431146220910
   3956.595390267888      0.640575346658      0.593951545419      0.460917580708
   3956.620609503885      0.613426934413      0.606256897302      0.440214100611
```

In the strongest row the mean of xx, yy and zz is 0.706, so before any further broadening σ = 3956.5 eV × (0.706/600000) × 1064 Å³/(ħc = 1973.3 eV Å) = 0.251 Mb, as 1 Å² is 100 Mb. The table's scale differs from the bands' by a constant, and on theirs that row is at 9.32 eV.

With the PAW file's arbitrary constant, the hole changes the energy by (-491.746) − (-450.062) = -41.684 eV, and the lowest empty level is at 1.657 eV. So on the scale with that constant, which isn't the photon's energy, the transitions begin at -40.027 eV. This site stands for Ca1.

A hole in Br1's 1s shell, on a 2×2×2 mesh. The settings with the hole are below, and then the last cycles without it and with it.

```
ENCUT = 450
LREAL = Auto
NBANDS = 129
ISMEAR = 0
SIGMA = 0.03
METAGGA = R2SCAN
ICORELEVEL = 2
CLNT = 2
CLN = 1
CLL = 0
CLZ = 1
NELECT = 242.0

       N       E                     dE             d eps       ncg     rms          rms(c)
DAV:   7    -0.445114972015E+03    0.55356E-04   -0.70492E-05  1336   0.569E-02    0.190E-02
DAV:   8    -0.445114992613E+03   -0.20597E-04   -0.37961E-05  1226   0.249E-02
   1 F= -.44511499E+03 E0= -.44511499E+03  d E =-.129064E-13
the core state eigenenergies are
  12-  1s -13386.3149  2s  -1751.8328  2p  -1548.8398  3s   -241.9741  3p   -176.6236
       3d    -68.0415

       N       E                     dE             d eps       ncg     rms          rms(c)
DAV:  16    -0.151888094879E+03    0.72300E-04   -0.32621E-04  2296   0.100E-01    0.341E-02
DAV:  17    -0.151888076419E+03    0.18460E-04   -0.86683E-05  1584   0.350E-02
   1 F= -.15188808E+03 E0= -.15188808E+03  d E =-.744711E-16
```

The transitions use 720 bands on a 3×3×3 mesh, and are amplified 7e+06 times. These are VASP's rows round the strongest, with the energy in eV on its own scale and ε₂ along xx, yy and zz, cut of the off-diagonal columns, which aren't used:

```
  13322.029751523618      0.171349012332      0.269940546744      0.135690675121
  13322.054133136693      0.230759885921      0.344976587420      0.151929046884
  13322.078514749768      0.300091307759      0.468960241630      0.149106004580
  13322.102896362843      0.409608855519      0.597831167875      0.143375285321
  13322.127277975918      0.587017295388      0.669552078352      0.147997683478
  13322.151659588993      0.771180228709      0.678797234967      0.155580090357
  13322.176041202069      0.873905627049      0.659624920593      0.148458043893
  13322.200422815144      0.894838008093      0.647337410588      0.123869823530
  13322.224804428219      0.868927488005      0.649020989157      0.098569557487
  13322.249186041294      0.816674223403      0.635660292667      0.087287162962
  13322.273567654369      0.771978996538      0.595058934258      0.091189830697
  13322.297949267444      0.716194822762      0.544744938166      0.101326143857
  13322.322330880519      0.591769625101      0.490986846442      0.110195448641
```

In the strongest row the mean of xx, yy and zz is 0.561, so before any further broadening σ = 13322.2 eV × (0.561/7e+06) × 1064 Å³/(ħc = 1973.3 eV Å) = 0.0576 Mb, as 1 Å² is 100 Mb. The table's scale differs from the bands' by a constant, and on theirs that row is at 5.82 eV.

With the PAW file's arbitrary constant, the hole changes the energy by (-151.888) − (-445.115) = 293.227 eV, and the lowest empty level is at 4.287 eV. So on the scale with that constant, which isn't the photon's energy, the transitions begin at 297.514 eV. This site stands for Br1.

### The spectra

Each is the mean over directions and sites, broadened by a Gaussian of 0.7 eV and a Lorentzian of 0.4 eV. Energies are counted from where the reference's curve first reaches half its greatest height. Two crystals' maxima need not be the same features. So the reference's whole curve is moved, in steps of 0.01 eV up to 4 either way, and scaled, until it fits the other best by least squares, leaving out the last 4 eV. The misfit is the root mean square of what is left, as a share of the curve's own, and the shift is given only where that is under 15%. Transitions are kept up to 20 eV above the lowest empty level, or until bands run out, so an edge with weak low states ends soon after its main peak. A charged cell's images would raise a tightly bound final state by their energy and lower a free one by as much, so they aren't corrected for. The error bar is the largest of the difference between two crystals' image energies, the fit's own uncertainty, taken as half the range of shifts whose misfit is within a tenth of the best, and the spectra's step of 0.05 eV. In S15 these sites' edges stand in for their element's other sites: O20 and O35 (of 40 sites); Ca5 and Ca8 (of 8 sites); Ga4 (of 4 sites); Br5 and Br12 (of 12 sites). A hole on O closes or all but closes the gap in Ca2GaBr3O10, O2, so its charge may spread there.

#### O

The curves' zero, the half height of O2's, lies at -126.74 eV on the scale with the file's constant. The cross-sections are in Mb per atom.

| Energy (eV) | Ca2GaBr3O10 (S15) | O2 | CaGaBrO2 |
| --- | --- | --- | --- |
| -3.20 | 0 | 0.0208 | 0 |
| -2.95 | 0 | 0.024 | 0 |
| -2.70 | 0 | 0.028 | 0 |
| -2.45 | 0.00311 | 0.0332 | 0.00153 |
| -2.20 | 0.00391 | 0.0399 | 0.00233 |
| -1.95 | 0.00452 | 0.049 | 0.00333 |
| -1.70 | 0.00513 | 0.0617 | 0.00411 |
| -1.45 | 0.00585 | 0.0801 | 0.00502 |
| -1.20 | 0.0067 | 0.109 | 0.0061 |
| -0.95 | 0.00778 | 0.157 | 0.00751 |
| -0.70 | 0.00911 | 0.253 | 0.00903 |
| -0.45 | 0.0107 | 0.475 | 0.0107 |
| -0.20 | 0.0128 | 1.03 | 0.0125 |
| +0.05 | 0.0155 | 2.11 | 0.0148 |
| +0.30 | 0.0193 | 3.3 | 0.0176 |
| +0.55 | 0.0252 | 3.51 | 0.0211 |
| +0.80 | 0.0362 | 2.48 | 0.0256 |
| +1.05 | 0.0591 | 1.28 | 0.0321 |
| +1.30 | 0.102 | 0.588 | 0.042 |
| +1.55 | 0.154 | 0.303 | 0.0594 |
| +1.80 | 0.18 | 0.185 | 0.0932 |
| +2.05 | 0.176 | 0.129 | 0.156 |
| +2.30 | 0.195 | 0.0967 | 0.247 |
| +2.55 | 0.317 | 0.077 | 0.346 |
| +2.80 | 0.622 | 0.0642 | 0.464 |
| +3.05 | 1.07 | 0.0605 | 0.659 |
| +3.30 | 1.36 | 0.0567 | 0.916 |
| +3.55 | 1.19 | 0.0543 | 1.11 |
| +3.80 | 0.772 | 0.0534 | 1.15 |
| +4.05 | 0.468 | 0.0541 | 1.09 |
| +4.30 | 0.339 | 0.0565 | 1.04 |
| +4.55 | 0.303 | 0.0606 | 1.07 |
| +4.80 | 0.295 | 0.0671 | 1.11 |
| +5.05 | 0.28 | 0.0767 | 1.09 |
| +5.30 | 0.253 | 0.0909 | 1.01 |
| +5.55 | 0.226 | 0.112 | 0.927 |
| +5.80 | 0.206 | 0.147 | 0.872 |
| +6.05 | 0.189 | 0.209 | 0.826 |
| +6.30 | 0.174 | 0.335 | 0.785 |
| +6.55 | 0.161 | 0.631 | 0.768 |
| +6.80 | 0.155 | 1.32 | 0.773 |
| +7.05 | 0.156 | 2.42 | 0.772 |
| +7.30 | 0.16 | 3.27 | 0.758 |
| +7.55 | 0.166 | 3 | 0.749 |
| +7.80 | 0.175 | 2 | 0.747 |
| +8.05 | 0.188 | 1.29 | 0.744 |
| +8.30 | 0.207 | 1.36 | 0.742 |
| +8.55 | 0.236 | 2.13 | 0.741 |
| +8.80 | 0.291 | 2.95 | 0.733 |
| +9.05 | 0.406 | 2.88 | 0.713 |
| +9.30 | 0.629 | 1.92 | 0.687 |
| +9.55 | 0.975 | 0.979 | 0.657 |
| +9.80 | 1.34 | 0.473 | 0.633 |
| +10.05 | 1.55 | 0.263 | 0.626 |
| +10.30 | 1.6 | 0.174 | 0.635 |
| +10.55 | 1.64 | 0.129 | 0.647 |
| +10.80 | 1.64 | 0.104 | 0.64 |
| +11.05 | 1.58 | 0.0912 | 0.605 |
| +11.30 | 1.49 | 0.0889 | 0.559 |
| +11.55 | 1.42 | 0.0979 | 0.52 |
| +11.80 | 1.36 | 0.116 | 0.494 |
| +12.05 | 1.27 | 0.142 | 0.476 |
| +12.30 | 1.14 | 0.186 | 0.466 |
| +12.55 | 0.984 | 0.25 | 0.467 |
| +12.80 | 0.865 | 0.31 | 0.473 |
| +13.05 | 0.803 | 0.359 | 0.474 |
| +13.30 | 0.778 | 0.407 | 0.466 |
| +13.55 | 0.763 | 0.453 | 0.454 |
| +13.80 | 0.743 | 0.49 | 0.445 |
| +14.05 | 0.716 | 0.511 | 0.432 |
| +14.30 | 0.681 | 0.517 | 0.407 |
| +14.55 | 0.642 | 0.505 | 0.375 |
| +14.80 | 0.601 | 0.487 | 0.353 |
| +15.05 | 0.564 | 0.475 | 0.35 |
| +15.30 | 0.536 | 0.479 | 0.363 |
| +15.55 | 0.52 | 0.479 | 0.377 |
| +15.80 | 0.513 | 0.467 | 0.384 |
| +16.05 | 0.512 | 0.45 | 0.385 |
| +16.30 | 0.512 | 0.437 | 0.386 |
| +16.55 | 0.508 | 0.433 | 0.391 |
| +16.80 | 0.497 | 0.443 | 0.402 |
| +17.05 | 0.483 | 0.46 | 0.415 |
| +17.30 | 0.463 | 0.466 | 0.426 |
| +17.55 | 0.439 | 0.462 | 0.432 |
| +17.80 | 0.416 | 0.459 | 0.436 |
| +18.05 | 0.399 | 0.461 | 0.444 |
| +18.30 | 0.387 | 0.463 | 0.454 |
| +18.55 | 0.379 | 0.457 | 0.461 |
| +18.80 |  | 0.442 | 0.458 |
| +19.05 |  | 0.418 | 0.45 |
| +19.30 |  | 0.386 | 0.443 |
| +19.55 |  |  | 0.442 |
| +19.80 |  |  | 0.445 |
| +20.05 |  |  | 0.446 |
| +20.30 |  |  | 0.441 |
| +20.55 |  |  | 0.436 |
| +20.80 |  |  | 0.434 |

#### Ca

The curves' zero, the half height of CaGaBrO2's, lies at -34.40 eV on the scale with the file's constant. The cross-sections are in Mb per atom.

| Energy (eV) | Ca2GaBr3O10 (S15) | CaGaBrO2 | CaBr2 |
| --- | --- | --- | --- |
| -9.10 | 0 | 0 | 0 |
| -8.85 | 0 | 0.0000916 | 0 |
| -8.60 | 0 | 0.000115 | 0 |
| -8.35 | 0.000109 | 0.000154 | 0 |
| -8.10 | 0.000144 | 0.000199 | 0 |
| -7.85 | 0.000195 | 0.00025 | 0 |
| -7.60 | 0.000265 | 0.000313 | 0 |
| -7.35 | 0.000352 | 0.000401 | 0 |
| -7.10 | 0.000478 | 0.000533 | 0 |
| -6.85 | 0.000706 | 0.000757 | 0 |
| -6.60 | 0.00118 | 0.00121 | 0 |
| -6.35 | 0.00209 | 0.00217 | 0.000139 |
| -6.10 | 0.00332 | 0.00393 | 0.000188 |
| -5.85 | 0.00438 | 0.00614 | 0.00025 |
| -5.60 | 0.00525 | 0.00827 | 0.000341 |
| -5.35 | 0.00642 | 0.0104 | 0.00044 |
| -5.10 | 0.00743 | 0.0115 | 0.000552 |
| -4.85 | 0.00696 | 0.00997 | 0.000672 |
| -4.60 | 0.00518 | 0.00669 | 0.000795 |
| -4.35 | 0.00359 | 0.00431 | 0.000943 |
| -4.10 | 0.00303 | 0.00357 | 0.00112 |
| -3.85 | 0.00344 | 0.00391 | 0.00136 |
| -3.60 | 0.00467 | 0.00507 | 0.00166 |
| -3.35 | 0.00684 | 0.00749 | 0.00201 |
| -3.10 | 0.0105 | 0.0119 | 0.00247 |
| -2.85 | 0.0164 | 0.0185 | 0.00313 |
| -2.60 | 0.0244 | 0.0255 | 0.00417 |
| -2.35 | 0.0328 | 0.0297 | 0.0059 |
| -2.10 | 0.0399 | 0.0298 | 0.00892 |
| -1.85 | 0.0442 | 0.0286 | 0.0144 |
| -1.60 | 0.0447 | 0.0289 | 0.0238 |
| -1.35 | 0.0425 | 0.0312 | 0.0362 |
| -1.10 | 0.041 | 0.0344 | 0.048 |
| -0.85 | 0.0414 | 0.037 | 0.0571 |
| -0.60 | 0.0434 | 0.0384 | 0.0653 |
| -0.35 | 0.0465 | 0.0393 | 0.0755 |
| -0.10 | 0.0501 | 0.0416 | 0.0883 |
| +0.15 | 0.0539 | 0.0465 | 0.102 |
| +0.40 | 0.0591 | 0.0529 | 0.11 |
| +0.65 | 0.0664 | 0.0587 | 0.111 |
| +0.90 | 0.0733 | 0.0636 | 0.106 |
| +1.15 | 0.0765 | 0.0667 | 0.1 |
| +1.40 | 0.0758 | 0.0663 | 0.0993 |
| +1.65 | 0.0744 | 0.0639 | 0.106 |
| +1.90 | 0.0746 | 0.0628 | 0.116 |
| +2.15 | 0.0764 | 0.064 | 0.12 |
| +2.40 | 0.0791 | 0.0671 | 0.111 |
| +2.65 | 0.0814 | 0.0721 | 0.0958 |
| +2.90 | 0.0825 | 0.0773 | 0.0825 |
| +3.15 | 0.083 | 0.0811 | 0.0727 |
| +3.40 | 0.0836 | 0.0838 | 0.0657 |
| +3.65 | 0.084 | 0.0858 | 0.0601 |
| +3.90 | 0.0834 | 0.0865 | 0.0559 |
| +4.15 | 0.0817 | 0.0858 | 0.0537 |
| +4.40 | 0.0786 | 0.0843 | 0.0531 |
| +4.65 | 0.074 | 0.0827 | 0.0525 |
| +4.90 | 0.0681 | 0.0818 | 0.0506 |
| +5.15 | 0.0617 | 0.081 | 0.0485 |
| +5.40 | 0.0555 | 0.08 | 0.0472 |
| +5.65 | 0.0505 | 0.0783 | 0.0457 |
| +5.90 | 0.0472 | 0.0753 | 0.0444 |
| +6.15 | 0.0457 | 0.0697 | 0.0458 |
| +6.40 | 0.0459 | 0.0622 | 0.0511 |
| +6.65 | 0.0471 | 0.0551 | 0.0576 |
| +6.90 | 0.0482 | 0.0508 | 0.0614 |
| +7.15 | 0.0487 | 0.0493 | 0.0612 |
| +7.40 | 0.0491 | 0.0482 | 0.0577 |
| +7.65 | 0.0504 | 0.0462 | 0.0529 |
| +7.90 | 0.0522 | 0.0436 | 0.0489 |
| +8.15 | 0.0544 | 0.042 | 0.0456 |
| +8.40 | 0.0568 | 0.0421 | 0.0422 |
| +8.65 | 0.0596 | 0.0437 | 0.039 |
| +8.90 | 0.0626 | 0.0463 | 0.0369 |
| +9.15 | 0.0657 | 0.0495 | 0.0366 |
| +9.40 | 0.0686 | 0.0533 | 0.0384 |
| +9.65 | 0.0711 | 0.057 | 0.0425 |
| +9.90 | 0.0733 | 0.0593 | 0.0482 |
| +10.15 | 0.0751 | 0.0596 | 0.0536 |
| +10.40 | 0.0758 | 0.0592 | 0.057 |
| +10.65 | 0.0747 | 0.0598 | 0.0582 |
| +10.90 | 0.0716 | 0.0615 | 0.0589 |
| +11.15 | 0.0675 | 0.0636 | 0.0592 |
| +11.40 | 0.0631 | 0.0656 | 0.0579 |
| +11.65 | 0.0591 | 0.0662 | 0.0551 |
| +11.90 | 0.056 | 0.0648 | 0.0537 |
| +12.15 | 0.0539 | 0.0633 | 0.0548 |
| +12.40 | 0.0526 | 0.0635 | 0.0565 |
| +12.65 | 0.0514 | 0.0659 | 0.0562 |
| +12.90 |  | 0.0693 | 0.0528 |
| +13.15 |  |  | 0.0481 |

#### Ga

The curves' zero, the half height of CaGaBrO2's, lies at -128.28 eV on the scale with the file's constant. The cross-sections are in Mb per atom.

| Energy (eV) | Ca2GaBr3O10 (S15) | CaGaBrO2 |
| --- | --- | --- |
| -6.10 | 0.000168 | 0 |
| -5.85 | 0.000228 | 0 |
| -5.60 | 0.000306 | 0 |
| -5.35 | 0.00039 | 0.000141 |
| -5.10 | 0.000484 | 0.000202 |
| -4.85 | 0.000584 | 0.000268 |
| -4.60 | 0.000724 | 0.000329 |
| -4.35 | 0.0009 | 0.000394 |
| -4.10 | 0.00113 | 0.000465 |
| -3.85 | 0.00147 | 0.000552 |
| -3.60 | 0.00209 | 0.00066 |
| -3.35 | 0.0034 | 0.000798 |
| -3.10 | 0.00606 | 0.00101 |
| -2.85 | 0.00974 | 0.00138 |
| -2.60 | 0.0119 | 0.00207 |
| -2.35 | 0.0106 | 0.00312 |
| -2.10 | 0.00783 | 0.00406 |
| -1.85 | 0.00636 | 0.00428 |
| -1.60 | 0.00685 | 0.00407 |
| -1.35 | 0.0096 | 0.00429 |
| -1.10 | 0.0167 | 0.00549 |
| -0.85 | 0.032 | 0.00812 |
| -0.60 | 0.0552 | 0.0131 |
| -0.35 | 0.0762 | 0.0225 |
| -0.10 | 0.0854 | 0.039 |
| +0.15 | 0.086 | 0.0605 |
| +0.40 | 0.0841 | 0.077 |
| +0.65 | 0.0811 | 0.0814 |
| +0.90 | 0.0793 | 0.0761 |
| +1.15 | 0.0803 | 0.0673 |
| +1.40 | 0.0814 | 0.059 |
| +1.65 | 0.0787 | 0.0537 |
| +1.90 | 0.0725 | 0.0519 |
| +2.15 | 0.0655 | 0.053 |
| +2.40 | 0.0593 | 0.0572 |
| +2.65 | 0.0538 | 0.0654 |
| +2.90 | 0.0484 | 0.0761 |
| +3.15 | 0.0441 | 0.0857 |
| +3.40 | 0.042 | 0.0922 |
| +3.65 | 0.0413 | 0.0947 |
| +3.90 | 0.0397 | 0.0907 |
| +4.15 | 0.0365 | 0.0806 |
| +4.40 | 0.0335 | 0.0688 |
| +4.65 | 0.0318 | 0.0598 |
| +4.90 | 0.031 | 0.0553 |
| +5.15 | 0.0309 | 0.0543 |
| +5.40 | 0.0316 | 0.0554 |
| +5.65 | 0.0332 | 0.0574 |
| +5.90 | 0.0349 | 0.0584 |
| +6.15 | 0.0364 | 0.0589 |
| +6.40 | 0.0375 | 0.0611 |
| +6.65 | 0.0387 | 0.0644 |
| +6.90 | 0.0411 | 0.0649 |
| +7.15 | 0.0444 | 0.0612 |
| +7.40 | 0.0471 | 0.0563 |
| +7.65 | 0.0482 | 0.0532 |
| +7.90 | 0.0477 | 0.0512 |
| +8.15 | 0.0463 | 0.0492 |
| +8.40 | 0.0444 | 0.0483 |
| +8.65 | 0.0424 | 0.05 |
| +8.90 | 0.0407 | 0.0534 |
| +9.15 | 0.04 | 0.0549 |
| +9.40 | 0.0403 | 0.0519 |
| +9.65 | 0.0407 | 0.0464 |
| +9.90 | 0.0401 | 0.0413 |
| +10.15 | 0.0383 | 0.0371 |
| +10.40 | 0.0358 | 0.0327 |
| +10.65 | 0.0334 | 0.0284 |
| +10.90 | 0.0318 | 0.0252 |
| +11.15 | 0.0308 | 0.0236 |
| +11.40 | 0.0301 | 0.0233 |
| +11.65 | 0.0294 | 0.0234 |
| +11.90 | 0.0288 | 0.0238 |
| +12.15 | 0.0284 | 0.0243 |
| +12.40 | 0.0282 | 0.0243 |
| +12.65 | 0.0283 | 0.0238 |
| +12.90 | 0.0288 | 0.0239 |
| +13.15 | 0.03 | 0.025 |
| +13.40 | 0.0317 | 0.026 |
| +13.65 | 0.0337 | 0.0263 |
| +13.90 | 0.035 | 0.0262 |
| +14.15 | 0.0355 | 0.0265 |
| +14.40 | 0.0352 | 0.0269 |
| +14.65 | 0.0344 | 0.0269 |
| +14.90 | 0.0335 | 0.0264 |
| +15.15 | 0.0326 | 0.0256 |
| +15.40 | 0.0318 | 0.0252 |
| +15.65 | 0.0313 | 0.0251 |
| +15.90 |  | 0.0252 |
| +16.15 |  | 0.0253 |
| +16.40 |  | 0.0255 |

#### Br

The curves' zero, the half height of CaGaBrO2's, lies at 299.07 eV on the scale with the file's constant. The cross-sections are in Mb per atom.

| Energy (eV) | Ca2GaBr3O10 (S15) | CaGaBrO2 | CaBr2 |
| --- | --- | --- | --- |
| -7.70 | 0.0000351 | 0 | 0 |
| -7.45 | 0.0000412 | 0 | 0 |
| -7.20 | 0.0000502 | 0 | 0 |
| -6.95 | 0.0000603 | 0 | 0 |
| -6.70 | 0.0000742 | 0 | 0.0000354 |
| -6.45 | 0.0000898 | 0 | 0.0000518 |
| -6.20 | 0.000115 | 0 | 0.0000678 |
| -5.95 | 0.000151 | 0 | 0.0000921 |
| -5.70 | 0.000195 | 0.0000417 | 0.000119 |
| -5.45 | 0.00026 | 0.0000619 | 0.000146 |
| -5.20 | 0.000362 | 0.0000916 | 0.00018 |
| -4.95 | 0.000506 | 0.000122 | 0.000213 |
| -4.70 | 0.000647 | 0.000157 | 0.00025 |
| -4.45 | 0.000749 | 0.000198 | 0.000294 |
| -4.20 | 0.000841 | 0.000241 | 0.000344 |
| -3.95 | 0.000999 | 0.000289 | 0.000405 |
| -3.70 | 0.00136 | 0.000342 | 0.000481 |
| -3.45 | 0.00223 | 0.000402 | 0.000582 |
| -3.20 | 0.0043 | 0.000477 | 0.000717 |
| -2.95 | 0.00793 | 0.000579 | 0.000908 |
| -2.70 | 0.0113 | 0.000731 | 0.0012 |
| -2.45 | 0.0114 | 0.000985 | 0.00173 |
| -2.20 | 0.00858 | 0.00141 | 0.00284 |
| -1.95 | 0.00645 | 0.00204 | 0.00514 |
| -1.70 | 0.00665 | 0.00286 | 0.00889 |
| -1.45 | 0.00826 | 0.00399 | 0.0131 |
| -1.20 | 0.0102 | 0.00577 | 0.0167 |
| -0.95 | 0.0126 | 0.00823 | 0.0199 |
| -0.70 | 0.0159 | 0.0108 | 0.0229 |
| -0.45 | 0.0203 | 0.0131 | 0.0254 |
| -0.20 | 0.0246 | 0.016 | 0.0276 |
| +0.05 | 0.0271 | 0.0208 | 0.0291 |
| +0.30 | 0.0276 | 0.0275 | 0.029 |
| +0.55 | 0.0268 | 0.0339 | 0.0275 |
| +0.80 | 0.0251 | 0.0377 | 0.0252 |
| +1.05 | 0.0231 | 0.0389 | 0.0226 |
| +1.30 | 0.0216 | 0.0382 | 0.0204 |
| +1.55 | 0.0209 | 0.0358 | 0.0188 |
| +1.80 | 0.0205 | 0.0318 | 0.0179 |
| +2.05 | 0.0199 | 0.0271 | 0.0182 |
| +2.30 | 0.0192 | 0.0228 | 0.0194 |
| +2.55 | 0.0189 | 0.0199 | 0.021 |
| +2.80 | 0.019 | 0.0189 | 0.0227 |
| +3.05 | 0.0193 | 0.0192 | 0.0247 |
| +3.30 | 0.0198 | 0.0204 | 0.0269 |
| +3.55 | 0.0203 | 0.022 | 0.0281 |
| +3.80 | 0.0211 | 0.0233 | 0.0278 |
| +4.05 | 0.0217 | 0.0238 | 0.0266 |
| +4.30 | 0.0218 | 0.0231 | 0.0252 |
| +4.55 | 0.0213 | 0.0218 | 0.0235 |
| +4.80 | 0.0206 | 0.0205 | 0.0213 |
| +5.05 | 0.0201 | 0.0193 | 0.0186 |
| +5.30 | 0.0201 | 0.0187 | 0.0158 |
| +5.55 | 0.0202 | 0.0189 | 0.0135 |
| +5.80 | 0.02 | 0.0196 | 0.0116 |
| +6.05 | 0.0195 | 0.0201 | 0.0102 |
| +6.30 | 0.0191 | 0.0203 | 0.00942 |
| +6.55 | 0.0189 | 0.02 | 0.00933 |
| +6.80 | 0.0188 | 0.019 | 0.00961 |
| +7.05 | 0.0185 | 0.0179 | 0.00983 |
| +7.30 | 0.0178 | 0.0172 | 0.00992 |
| +7.55 | 0.0172 | 0.0172 | 0.0102 |
| +7.80 | 0.0168 | 0.0174 | 0.0109 |
| +8.05 | 0.0167 | 0.0173 | 0.012 |
| +8.30 | 0.017 | 0.0167 | 0.0129 |
| +8.55 | 0.0174 | 0.0158 | 0.0132 |
| +8.80 | 0.0176 | 0.0149 | 0.0129 |
| +9.05 | 0.0177 | 0.014 | 0.0124 |
| +9.30 | 0.0176 | 0.0134 | 0.0125 |
| +9.55 | 0.0175 | 0.013 | 0.0133 |
| +9.80 | 0.0175 | 0.0124 | 0.0141 |
| +10.05 | 0.0175 | 0.0117 | 0.0145 |
| +10.30 | 0.0172 | 0.0113 | 0.0144 |
| +10.55 | 0.017 | 0.0113 | 0.0145 |
| +10.80 | 0.017 | 0.0118 | 0.0151 |
| +11.05 | 0.0173 | 0.0127 | 0.0164 |
| +11.30 | 0.0177 | 0.0138 | 0.0181 |
| +11.55 | 0.0179 | 0.015 | 0.02 |
| +11.80 | 0.018 | 0.0159 | 0.0218 |
| +12.05 | 0.018 | 0.0167 | 0.0233 |
| +12.30 | 0.018 | 0.0174 | 0.0244 |
| +12.55 | 0.0179 | 0.0179 | 0.0255 |
| +12.80 | 0.0177 | 0.0183 | 0.0265 |
| +13.05 | 0.0176 | 0.0188 | 0.0274 |
| +13.30 | 0.0177 | 0.0192 | 0.028 |
| +13.55 | 0.0178 | 0.0195 | 0.0279 |
| +13.80 | 0.0177 | 0.0197 | 0.0271 |
| +14.05 | 0.0175 | 0.0198 | 0.0263 |
| +14.30 |  | 0.0197 | 0.0256 |
| +14.55 |  | 0.0195 | 0.0247 |
| +14.80 |  | 0.0194 | 0.0237 |
| +15.05 |  | 0.0195 | 0.0227 |
| +15.30 |  | 0.0197 | 0.0218 |
| +15.55 |  | 0.0198 | 0.0209 |
| +15.80 |  | 0.02 | 0.0202 |
| +16.05 |  | 0.02 | 0.0196 |
| +16.30 |  | 0.0196 | 0.019 |
| +16.55 |  |  | 0.0185 |
| +16.80 |  |  | 0.0183 |
| +17.05 |  |  | 0.0186 |
| +17.30 |  |  | 0.0191 |

| Element | Phase | Fitted shift (eV) | The fit's uncertainty (eV) | Difference of image energies (eV) |
| --- | --- | --- | --- | --- |
| Ca | Ca2GaBr3O10 (S15) | -0.83 | 0.40 | 0.09 |

| Element | Phase | Reference | Up to five most prominent maxima, in eV (height in Mb) | Misfit to the reference (%) | Shift that aligns them (eV) |
| --- | --- | --- | --- | --- | --- |
| O | Ca2GaBr3O10 (S15) | O2 | +3.3 (1.36), +10.7 (1.65) | 47.5 | shapes differ |
| O | O2 | O2 | +0.5 (3.6), +7.3 (3.31), +8.9 (3.06), +14.2 (0.517) | the reference |  |
| O | CaGaBrO2 | O2 | +3.7 (1.15), +4.8 (1.11) | 65.3 | shapes differ |
| Ca | Ca2GaBr3O10 (S15) | CaGaBrO2 | -5.0 (0.00748), -1.7 (0.0449), +3.6 (0.084), +10.4 (0.0758) | 14.0 | -0.83 ± 0.40 |
| Ca | CaGaBrO2 | CaGaBrO2 | -5.1 (0.0115), +1.2 (0.0669), +3.9 (0.0865), +11.6 (0.0662) | the reference |  |
| Ca | CaBr2 | CaGaBrO2 | +0.5 (0.112), +2.1 (0.12), +7.0 (0.0618), +11.1 (0.0593) | 34.9 | shapes differ |
| Ga | Ca2GaBr3O10 (S15) | CaGaBrO2 | -2.5 (0.0119), +0.1 (0.0863), +7.6 (0.0482), +14.1 (0.0355) | 34.6 | shapes differ |
| Ga | CaGaBrO2 | CaGaBrO2 | +0.6 (0.0815), +3.7 (0.0947), +6.8 (0.0653), +9.1 (0.0549) | the reference |  |
| Br | Ca2GaBr3O10 (S15) | CaGaBrO2 | -2.6 (0.0119), +0.2 (0.0276), +4.2 (0.0218) | 23.2 | shapes differ |
| Br | CaGaBrO2 | CaGaBrO2 | +1.0 (0.0389), +4.0 (0.0238), +6.3 (0.0203) | the reference |  |
| Br | CaBr2 | CaGaBrO2 | +0.1 (0.0293), +3.6 (0.0281), +13.4 (0.0281) | 23.0 | shapes differ |

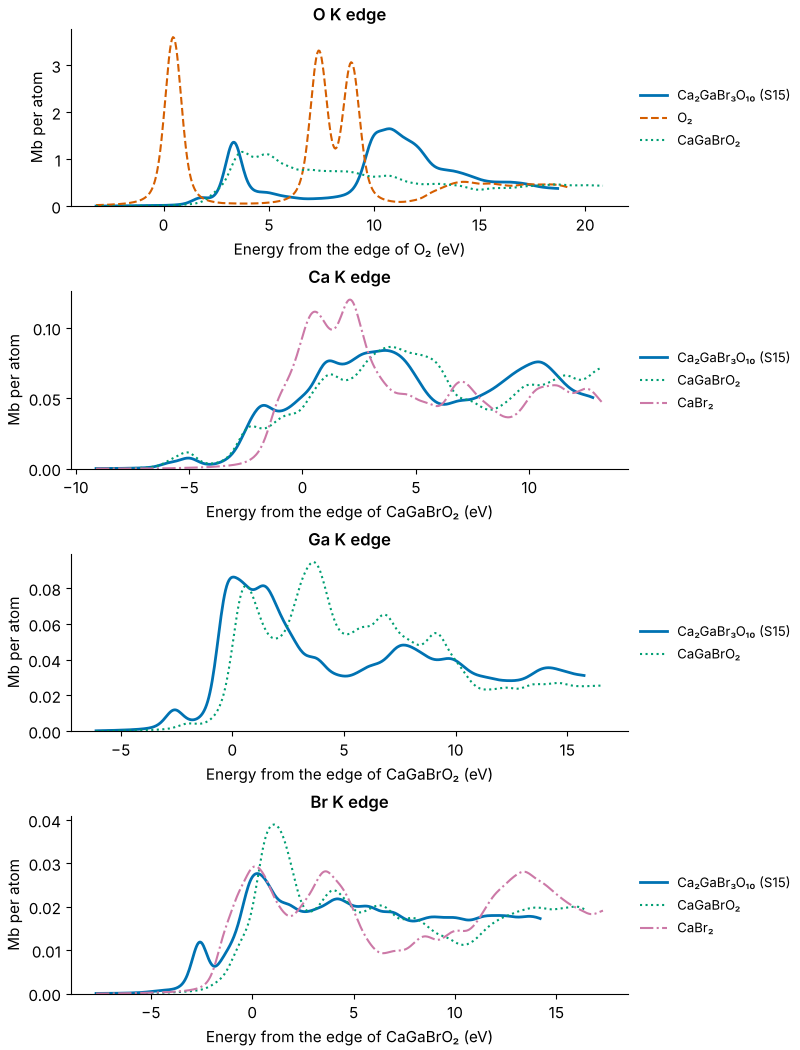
The K edges of a powder of Ca2GaBr3O10 (S15) and of its competing phases, with a whole core hole, in r²SCAN. Lines are broadened by a Gaussian of 0.7 eV and a Lorentzian of 0.4 eV. The hole's lifetime isn't included, and would blur a heavy element's edge much more.

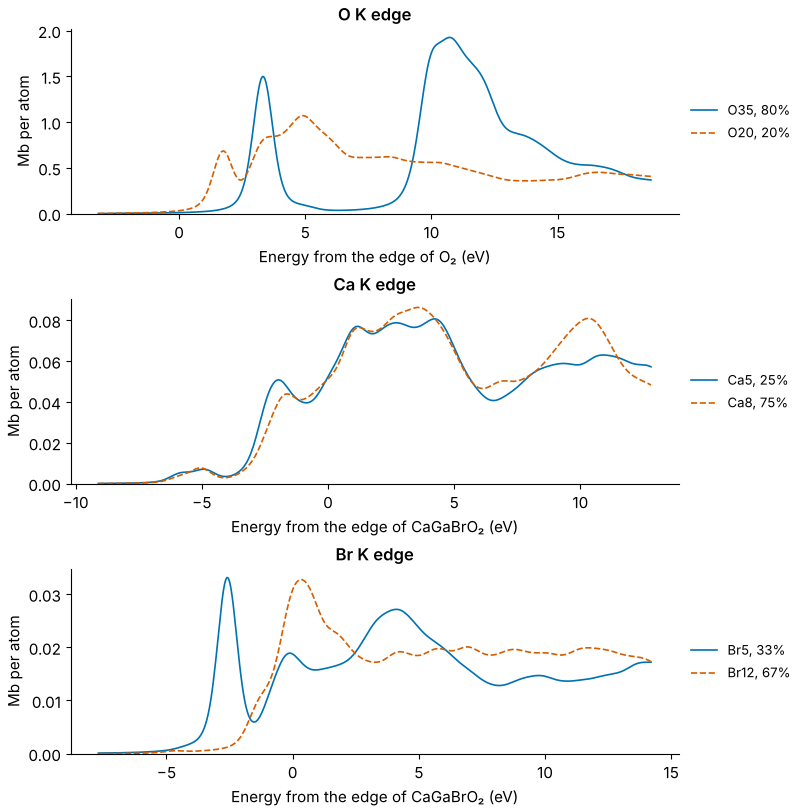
The K edges of single sites of Ca2GaBr3O10 (S15), each with the share of the element's atoms that it stands for.

### Wall times

Each is the whole time from the start to the converged result. Like runs can differ several times over from one machine to another.

```
VASP, r²SCAN, ground state, a hole in O20's 1s and its K edge, Ca2GaBr3O10 (S15), 128 atoms, 450 eV, 2×2×1 k-points, then 1920 bands on 3×2×2: 64.4 min on 60 virtual CPU cores (AMD EPYC)
VASP, r²SCAN, ground state, a hole in O35's 1s and its K edge, Ca2GaBr3O10 (S15), 128 atoms, 450 eV, 2×2×1 k-points, then 1920 bands on 3×2×2: 62.3 min on 60 virtual CPU cores (AMD EPYC)
VASP, r²SCAN, ground state, a hole in Ca5's 1s and its K edge, Ca2GaBr3O10 (S15), 128 atoms, 450 eV, 2×2×1 k-points, then 1920 bands on 3×2×2: 69.7 min on 60 virtual CPU cores (AMD EPYC)
VASP, r²SCAN, ground state, a hole in Ca8's 1s and its K edge, Ca2GaBr3O10 (S15), 128 atoms, 450 eV, 2×2×1 k-points, then 1920 bands on 3×2×2: 80.6 min on 60 virtual CPU cores (Intel(R) Xeon(R) Processor)
VASP, r²SCAN, ground state, a hole in Ga4's 1s and its K edge, Ca2GaBr3O10 (S15), 128 atoms, 450 eV, 2×2×1 k-points, then 1920 bands on 3×2×2: 59.5 min on 60 virtual CPU cores (AMD EPYC)
VASP, r²SCAN, ground state, a hole in Br5's 1s and its K edge, Ca2GaBr3O10 (S15), 128 atoms, 450 eV, 2×2×1 k-points, then 1920 bands on 3×2×2: 55.6 min on 60 virtual CPU cores (AMD EPYC)
VASP, r²SCAN, ground state, a hole in Br12's 1s and its K edge, Ca2GaBr3O10 (S15), 128 atoms, 450 eV, 2×2×1 k-points, then 1920 bands on 3×2×2: 195.6 min on 60 virtual CPU cores (AMD EPYC)
VASP, r²SCAN, ground state, a hole in O2's 1s and its K edge, O2, 32 atoms, 450 eV, 3×3×2 k-points, then 416 bands on 4×4×3: 11.9 min on 16 virtual CPU cores (AMD EPYC)
VASP, r²SCAN, ground state, a hole in O1's 1s and its K edge, CaGaBrO2, 50 atoms, 450 eV, 2×2×2 k-points, then 624 bands on 3×3×3: 28.1 min on 16 virtual CPU cores (AMD EPYC)
VASP, r²SCAN, ground state, a hole in O2's 1s and its K edge, CaGaBrO2, 50 atoms, 450 eV, 2×2×2 k-points, then 624 bands on 3×3×3: 17.3 min on 16 virtual CPU cores (AMD EPYC)
VASP, r²SCAN, ground state, a hole in Ca1's 1s and its K edge, CaGaBrO2, 50 atoms, 450 eV, 2×2×2 k-points, then 624 bands on 3×3×3: 18.8 min on 16 virtual CPU cores (AMD EPYC)
VASP, r²SCAN, ground state, a hole in Ga1's 1s and its K edge, CaGaBrO2, 50 atoms, 450 eV, 2×2×2 k-points, then 640 bands on 3×3×3: 15.5 min on 16 virtual CPU cores (AMD EPYC)
VASP, r²SCAN, ground state, a hole in Br1's 1s and its K edge, CaGaBrO2, 50 atoms, 450 eV, 2×2×2 k-points, then 624 bands on 3×3×3: 7.2 min on 16 virtual CPU cores (AMD EPYC)
VASP, r²SCAN, ground state, a hole in Ca1's 1s and its K edge, CaBr2, 33 atoms, 450 eV, 2×2×2 k-points, then 720 bands on 3×3×3: 18.5 min on 16 virtual CPU cores (AMD EPYC)
VASP, r²SCAN, ground state, a hole in Br1's 1s and its K edge, CaBr2, 33 atoms, 450 eV, 2×2×2 k-points, then 720 bands on 3×3×3: 21.9 min on 16 virtual CPU cores (AMD EPYC)
```

## Band edges against the vacuum of Ca₂GaBr₃O₁₀, polymorph S15

### Set-up

The slabs are cut from polymorph S15, as DFT relaxed it. All the spins start parallel. No other order or filling of the orbitals was tried in the slabs. No U is applied. The slabs are those of the surface energies, with the same indices.

A crystal's levels have no zero of their own, so a slab ties them to the vacuum. A thin slab's own levels are moved by its faces and by confinement, so the crystal's edges are carried into it instead, by the potential at the cores of the atoms in its middle. The ionisation energy runs from the valence top to the vacuum, and the electron affinity from the conduction bottom. Both depend on the face, through its dipole.

### The crystal

In r²SCAN+rVV10 on a 3×3×2 mesh, VASP printed the potential at each atom's core, and the levels at the k-points of the two edges:

```
 average (electrostatic) potential at core
       1-126.0824       2-125.8427       3-126.8477       4-126.0150       5-125.9932
       6-126.0367       7-126.1407       8-125.9096       9-126.0056      10-126.8256
      11-126.0866      12-125.8580      13-125.8959      14-126.1374      15-125.9889
      16-126.0365      17-122.7387      18-121.8078      19-122.7458      20-121.8020
      21-126.0788      22-125.8361      23-126.8363      24-126.0152      25-125.9904
      26-126.0489      27-126.1248      28-125.9094      29-126.0058      30-126.8150
      31-126.0836      32-125.8497      33-125.8950      34-126.1221      35-125.9905
      36-126.0500      37-122.7389      38-121.8057      39-122.7408      40-121.8026
      41-101.8866      42-102.0153      43-101.8158      44-102.0078      45-101.8949
      46-102.0159      47-101.8230      48-102.0046      49-119.4284      50-119.4307
      51-119.4271      52-119.4288      53 -68.8999      54 -68.6922      55 -68.3013
      56 -68.2863      57 -68.9195      58 -68.6166      59 -68.8961      60 -68.6862
      61 -68.3001      62 -68.2888      63 -68.9184      64 -68.6224

 spin component 1
 k-point     1 :       0.0000    0.0000    0.0000
  band No.  band energies     occupation 
    242      -0.4084      1.00000
    243      -0.3461      1.00000
    244      -0.3191      1.00000
    245       4.3008      0.00000
    246       4.9710      0.00000
    247       5.2286      0.00000

 spin component 2
 k-point     2 :       0.3333    0.0000    0.0000
  band No.  band energies     occupation 
    210      -0.4884      1.00000
    211      -0.4160      1.00000
    212      -0.3640      1.00000
    213       1.7570      0.00000
    214       1.7743      0.00000
    215       1.8355      0.00000
```

The highest filled level is −0.319 eV and the lowest empty one 1.757, on the crystal's own zero. The band structure of this state, which has more k-points and is given with its DFT results, found its top 0.000 eV above the mesh's, so at −0.319 eV, and a gap of 2.068.

### The (1 0 −1) face

The slab has 128 atoms in 2 repeats of the crystal, and as cut is 13.9 Å thick. No thicker one was run in DFT.

This is VASP's electrostatic energy of an electron, averaged over planes, on the slab's own zero. Each pair is a height above the slab's middle in Å and the energy in eV.

```
−13.95 3.095; −13.45 3.095; −12.95 3.095; −12.45 3.094; −11.95 3.094; −11.45 3.094; −10.95 3.093; −10.45 3.092; −9.95 3.091; −9.45 3.088; −8.95 3.078; −8.45 3.033; −7.95 2.812; −7.45 1.541; −6.95 −1.755; −6.45 −3.673; −5.95 −3.379; −5.45 −1.476; −4.95 −3.229; −4.45 −3.308; −3.95 −4.068; −3.45 −4.311; −2.95 −1.880; −2.45 −0.714; −1.95 −4.316; −1.45 −4.792; −0.95 −3.662; −0.45 −3.246; 0.05 −1.987; 0.55 −3.442; 1.05 −3.186; 1.55 −2.422; 2.05 −1.190; 2.55 −3.712; 3.05 −4.307; 3.55 −3.853; 4.05 −2.853; 4.55 −0.740; 5.05 −1.551; 5.55 −4.335; 6.05 −3.898; 6.55 −2.694; 7.05 −1.186; 7.55 0.091; 8.05 1.820; 8.55 3.031; 9.05 3.251; 9.55 3.295; 10.05 3.304; 10.55 3.306; 11.05 3.306; 11.55 3.306; 12.05 3.306; 12.55 3.305; 13.05 3.305; 13.55 3.305; 14.05 3.305
```

The vacuum level, read 1.5 Å from the cell's edge, is 3.095 eV below the slab and 3.306 above it. It changes by 0.001 eV over the next 0.7 Å inward.

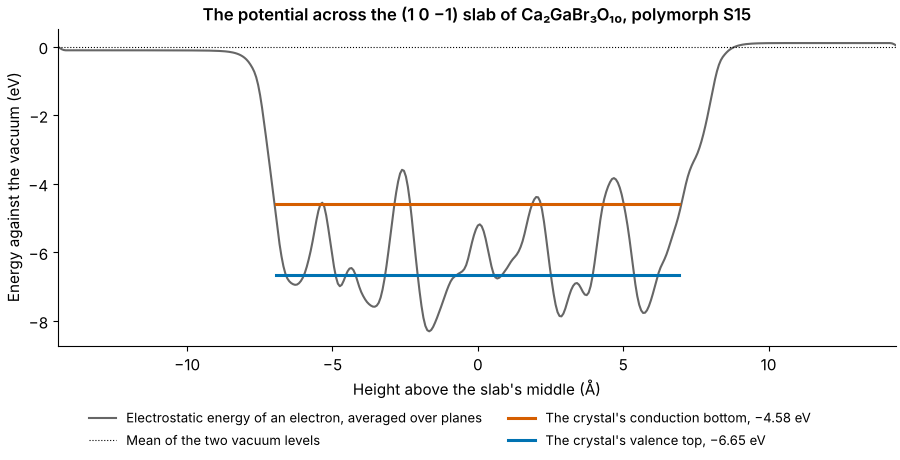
The potential across the (1 0 −1) slab in r²SCAN+rVV10, with the crystal's band edges placed on it. The step at the cell's edge is the dipole correction.

VASP printed the potential at each atom's core, and the levels at the k-points of the slab's highest filled one and its lowest empty one:

```
 average (electrostatic) potential at core
       1-129.2325       2-129.2691       3-129.2328       4-129.2692       5-124.6308
       6-124.6568       7-129.0612       8-129.0718       9-130.2397      10-130.2514
      11-129.0786      12-129.5778      13-129.5493      14-129.0881      15-130.2440
      16-130.2198      17-125.5980      18-125.6100      19-129.5812      20-129.5483
      21-125.6184      22-125.6052      23-129.3549      24-129.3807      25-129.3381
      26-129.3521      27-129.4318      28-129.4049      29-129.9537      30-129.9593
      31-124.7894      32-124.7653      33-129.4006      34-129.4271      35-129.9338
      36-129.9307      37-129.0774      38-129.0794      39-129.0945      40-129.0944
      41-129.1972      42-129.2040      43-129.1949      44-129.2022      45-124.7991
      46-124.7882      47-129.1519      48-129.1580      49-129.1823      50-129.1851
      51-129.1623      52-129.2573      53-129.2746      54-129.1674      55-129.1775
      56-129.1765      57-125.7348      58-125.7458      59-129.2509      60-129.2668
      61-125.7244      62-125.7161      63-129.0358      64-129.0467      65-129.0203
      66-129.0383      67-129.4406      68-129.4731      69-130.3266      70-130.4373
      71-124.6686      72-124.6812      73-129.4757      74-129.4414      75-130.3905
      76-130.3420      77-129.0848      78-129.0860      79-129.0889      80-129.1071
      81-105.7090      82-105.7017      83-105.1101      84-105.0810      85-105.0370
      86-105.0800      87-104.8081      88-104.7872      89-104.9414      90-104.9281
      91-104.9723      92-104.9852      93-105.1635      94-105.1282      95-105.5323
      96-105.5400      97-122.1035      98-122.1287      99-122.3730     100-122.3672
     101-122.4275     102-122.4301     103-122.4570     104-122.4458     105 -71.2129
     106 -71.1896     107 -72.2811     108 -72.2520     109 -71.6740     110 -71.6690
     111 -71.7983     112 -71.8184     113 -71.5046     114 -71.4568     115 -71.5433
     116 -71.5580     117 -71.9772     118 -71.9730     119 -71.7562     120 -71.7595
     121 -71.3637     122 -71.3560     123 -71.9880     124 -71.9715     125 -70.9238
     126 -70.9624     127 -71.3811     128 -71.3761

 spin component 2
 k-point     1 :       0.0000    0.0000    0.0000
  band No.  band energies     occupation 
    424      -3.2363      1.00000
    425      -3.2017      1.00000
    426      -3.1403      1.00000
    427      -1.8702      0.00000
    428      -1.7546      0.00000
    429      -1.7440      0.00000
```

The potential at each atom's core, in eV, is compared with that at the same site of the crystal. The atoms marked as inner give the shift between the two zeros, and the others show how far the face's influence reaches.

| Atom | Height (Å) | In the slab | In the crystal | Shift | Inner |
| --- | --- | --- | --- | --- | --- |
| O 2 | −7.09 | −129.269 | −125.990 | −3.279 |  |
| O 1 | −6.98 | −129.232 | −125.993 | −3.239 |  |
| Br 107 | −6.72 | −72.281 | −68.692 | −3.589 |  |
| Br 108 | −6.70 | −72.252 | −68.686 | −3.566 |  |
| O 3 | −6.61 | −129.233 | −125.990 | −3.242 |  |
| Ca 82 | −6.50 | −105.702 | −101.895 | −3.807 |  |
| O 4 | −6.44 | −129.269 | −125.989 | −3.280 |  |
| Ca 81 | −6.41 | −105.709 | −101.887 | −3.822 |  |
| Br 106 | −6.27 | −71.190 | −68.919 | −2.270 |  |
| Br 105 | −6.25 | −71.213 | −68.918 | −2.294 |  |
| O 9 | −5.95 | −130.240 | −126.050 | −4.190 |  |
| O 8 | −5.91 | −129.072 | −126.006 | −3.066 |  |
| O 6 | −5.87 | −124.657 | −121.803 | −2.854 |  |
| O 5 | −5.85 | −124.631 | −121.802 | −2.829 |  |
| O 7 | −5.75 | −129.061 | −126.006 | −3.055 |  |
| O 10 | −5.54 | −130.251 | −126.037 | −4.215 |  |
| O 15 | −5.00 | −130.244 | −126.049 | −4.195 |  |
| Ga 98 | −5.00 | −122.129 | −119.427 | −2.702 |  |
| Ga 97 | −5.00 | −122.103 | −119.428 | −2.675 |  |
| O 12 | −4.84 | −129.578 | −126.084 | −3.494 |  |
| O 13 | −4.81 | −129.549 | −126.087 | −3.463 |  |
| O 11 | −4.76 | −129.079 | −126.015 | −3.063 |  |
| O 16 | −4.73 | −130.220 | −126.037 | −4.183 |  |
| O 14 | −4.73 | −129.088 | −126.015 | −3.073 |  |
| Ca 84 | −4.36 | −105.081 | −102.008 | −3.073 |  |
| Ca 83 | −4.35 | −105.110 | −102.005 | −3.106 |  |
| O 18 | −4.10 | −125.610 | −122.741 | −2.869 |  |
| O 17 | −4.09 | −125.598 | −122.746 | −2.852 |  |
| O 19 | −3.75 | −129.581 | −126.079 | −3.502 |  |
| Br 110 | −3.69 | −71.669 | −68.300 | −3.369 |  |
| Br 112 | −3.65 | −71.818 | −68.900 | −2.918 |  |
| Br 111 | −3.65 | −71.798 | −68.896 | −2.902 |  |
| O 20 | −3.63 | −129.548 | −126.082 | −3.466 |  |
| Br 109 | −3.61 | −71.674 | −68.301 | −3.373 |  |
| O 21 | −3.47 | −125.618 | −122.739 | −2.880 |  |
| O 22 | −3.47 | −125.605 | −122.739 | −2.866 |  |
| Ga 100 | −3.14 | −122.367 | −119.431 | −2.936 |  |
| Ga 99 | −3.14 | −122.373 | −119.429 | −2.944 |  |
| O 23 | −3.10 | −129.355 | −125.910 | −3.445 |  |
| O 24 | −2.91 | −129.381 | −125.909 | −3.471 |  |
| O 25 | −2.09 | −129.338 | −125.896 | −3.442 | yes |
| O 26 | −2.07 | −129.352 | −125.895 | −3.457 | yes |
| O 27 | −2.06 | −129.432 | −126.141 | −3.291 | yes |
| Ca 85 | −1.98 | −105.037 | −102.015 | −3.022 | yes |
| Ca 86 | −1.98 | −105.080 | −102.016 | −3.064 | yes |
| O 28 | −1.94 | −129.405 | −126.125 | −3.280 | yes |
| O 29 | −1.70 | −129.954 | −126.836 | −3.117 | yes |
| O 30 | −1.70 | −129.959 | −126.848 | −3.112 | yes |
| O 31 | −1.49 | −124.789 | −121.806 | −2.984 | yes |
| O 32 | −1.49 | −124.765 | −121.808 | −2.957 | yes |
| O 33 | −1.48 | −129.401 | −126.122 | −3.278 | yes |
| O 34 | −1.48 | −129.427 | −126.137 | −3.290 | yes |
| Br 113 | −1.44 | −71.505 | −68.286 | −3.218 | yes |
| Br 114 | −1.44 | −71.457 | −68.289 | −3.168 | yes |
| O 35 | −1.15 | −129.934 | −126.826 | −3.108 | yes |
| O 36 | −1.15 | −129.931 | −126.815 | −3.116 | yes |
| Ca 87 | −0.80 | −104.808 | −101.823 | −2.985 | yes |
| Ca 88 | −0.80 | −104.787 | −101.816 | −2.971 | yes |
| O 37 | −0.50 | −129.077 | −125.843 | −3.235 | yes |
| Br 115 | −0.48 | −71.543 | −68.617 | −2.927 | yes |
| Br 116 | −0.47 | −71.558 | −68.622 | −2.936 | yes |
| O 38 | −0.43 | −129.079 | −125.836 | −3.243 | yes |
| O 39 | −0.33 | −129.095 | −125.850 | −3.245 | yes |
| O 40 | −0.32 | −129.094 | −125.858 | −3.236 | yes |
| O 41 | 0.32 | −129.197 | −125.993 | −3.204 | yes |
| O 42 | 0.34 | −129.204 | −125.990 | −3.214 | yes |
| Ca 89 | 0.48 | −104.941 | −101.887 | −3.055 | yes |
| Ca 90 | 0.48 | −104.928 | −101.895 | −3.033 | yes |
| O 43 | 0.83 | −129.195 | −125.990 | −3.204 | yes |
| O 44 | 0.86 | −129.202 | −125.989 | −3.213 | yes |
| Br 117 | 0.97 | −71.977 | −68.918 | −3.059 | yes |
| Br 118 | 0.97 | −71.973 | −68.919 | −3.053 | yes |
| Br 119 | 0.98 | −71.756 | −68.692 | −3.064 | yes |
| Br 120 | 0.99 | −71.760 | −68.686 | −3.073 | yes |
| O 45 | 1.26 | −124.799 | −121.802 | −2.997 | yes |
| O 46 | 1.26 | −124.788 | −121.803 | −2.986 | yes |
| O 47 | 1.56 | −129.152 | −126.006 | −3.146 | yes |
| O 48 | 1.63 | −129.158 | −126.006 | −3.152 | yes |
| O 49 | 1.75 | −129.182 | −126.050 | −3.132 | yes |
| O 50 | 1.77 | −129.185 | −126.037 | −3.149 | yes |
| Ga 101 | 2.29 | −122.427 | −119.428 | −2.999 | yes |
| Ga 102 | 2.29 | −122.430 | −119.427 | −3.003 | yes |
| O 51 | 2.60 | −129.162 | −126.015 | −3.147 | yes |
| O 52 | 2.60 | −129.257 | −126.084 | −3.174 | yes |
| O 53 | 2.60 | −129.275 | −126.087 | −3.188 | yes |
| O 54 | 2.61 | −129.167 | −126.015 | −3.152 | yes |
| Ca 91 | 2.83 | −104.972 | −102.005 | −2.968 |  |
| Ca 92 | 2.83 | −104.985 | −102.008 | −2.977 |  |
| O 55 | 2.92 | −129.178 | −126.049 | −3.129 |  |
| O 56 | 2.93 | −129.177 | −126.037 | −3.140 |  |
| O 57 | 3.09 | −125.735 | −122.746 | −2.989 |  |
| O 58 | 3.10 | −125.746 | −122.741 | −3.005 |  |
| Br 122 | 3.46 | −71.356 | −68.300 | −3.056 |  |
| Br 121 | 3.47 | −71.364 | −68.301 | −3.062 |  |
| O 60 | 3.69 | −129.267 | −126.082 | −3.184 |  |
| O 59 | 3.71 | −129.251 | −126.079 | −3.172 |  |
| Br 124 | 3.73 | −71.972 | −68.900 | −3.072 |  |
| Br 123 | 3.77 | −71.988 | −68.896 | −3.092 |  |
| O 62 | 3.80 | −125.716 | −122.739 | −2.977 |  |
| O 61 | 3.80 | −125.724 | −122.739 | −2.986 |  |
| Ga 104 | 4.12 | −122.446 | −119.431 | −3.015 |  |
| Ga 103 | 4.13 | −122.457 | −119.429 | −3.028 |  |
| O 63 | 4.56 | −129.036 | −125.910 | −3.126 |  |
| O 64 | 4.71 | −129.047 | −125.909 | −3.137 |  |
| O 67 | 5.14 | −129.441 | −126.141 | −3.300 |  |
| Ca 94 | 5.27 | −105.128 | −102.016 | −3.112 |  |
| Ca 93 | 5.27 | −105.163 | −102.015 | −3.148 |  |
| O 68 | 5.31 | −129.473 | −126.125 | −3.348 |  |
| O 72 | 5.66 | −124.681 | −121.808 | −2.873 |  |
| O 71 | 5.68 | −124.669 | −121.806 | −2.863 |  |
| O 65 | 5.73 | −129.020 | −125.896 | −3.124 |  |
| O 75 | 5.77 | −130.391 | −126.826 | −3.565 |  |
| O 76 | 5.77 | −130.342 | −126.815 | −3.527 |  |
| O 66 | 5.78 | −129.038 | −125.895 | −3.143 |  |
| Br 125 | 5.81 | −70.924 | −68.286 | −2.638 |  |
| Br 126 | 5.83 | −70.962 | −68.289 | −2.674 |  |
| O 73 | 6.09 | −129.476 | −126.122 | −3.354 |  |
| O 74 | 6.21 | −129.441 | −126.137 | −3.304 |  |
| O 69 | 6.39 | −130.327 | −126.836 | −3.490 |  |
| Ca 96 | 6.52 | −105.540 | −101.816 | −3.724 |  |
| Ca 95 | 6.55 | −105.532 | −101.823 | −3.709 |  |
| O 70 | 6.61 | −130.437 | −126.848 | −3.590 |  |
| O 78 | 6.80 | −129.086 | −125.836 | −3.250 |  |
| O 77 | 6.83 | −129.085 | −125.843 | −3.242 |  |
| O 80 | 7.32 | −129.107 | −125.858 | −3.249 |  |
| Br 128 | 7.40 | −71.376 | −68.622 | −2.754 |  |
| Br 127 | 7.45 | −71.381 | −68.617 | −2.764 |  |
| O 79 | 7.74 | −129.089 | −125.850 | −3.239 |  |

The 46 inner atoms' mean shift is −3.132 eV, with a scatter of 0.119 about a slope that, if it went on, would drop 0.13 eV from the middle to a side.

So the crystal's valence top lies at −0.319 + (−3.132) = −3.451 eV on the slab's zero. The ionisation energy is 3.200 − (−3.451) = 6.652 eV, as the mean of 6.55 below and 6.76 above. The electron affinity is that less the gap, 6.652 − 2.068 = 4.584 eV.

To test the mesh, the slab's starting geometry is run on 2×1×1 and on 3×2×1. The cores' potentials and the planar averages, on each in turn:

```
 average (electrostatic) potential at core
       1-129.1824       2-129.2579       3-129.1736       4-129.2426       5-124.5466
       6-124.5514       7-128.9823       8-129.0348       9-130.4743      10-130.3201
      11-129.0133      12-129.6177      13-129.6478      14-129.0323      15-130.4184
      16-130.2280      17-125.5914      18-125.5981      19-129.6300      20-129.6607
      21-125.6029      22-125.6100      23-129.5086      24-129.4719      25-129.4970
      26-129.4595      27-129.5105      28-129.5403      29-130.0233      30-130.0213
      31-124.8060      32-124.8064      33-129.5335      34-129.5046      35-129.9972
      36-130.0005      37-129.1260      38-129.1293      39-129.1460      40-129.1448
      41-129.2790      42-129.2705      43-129.2780      44-129.2705      45-124.8470
      46-124.8460      47-129.2454      48-129.2281      49-129.2017      50-129.2113
      51-129.2553      52-129.3149      53-129.2972      54-129.2385      55-129.2005
      56-129.2129      57-125.7754      58-125.7693      59-129.3147      60-129.2972
      61-125.7123      62-125.7178      63-129.0344      64-129.0307      65-129.0010
      66-128.9981      67-129.5098      68-129.4984      69-130.5929      70-130.4610
      71-124.7493      72-124.7373      73-129.4992      74-129.5119      75-130.5073
      76-130.6385      77-129.0451      78-129.0842      79-129.0865      80-129.0502
      81-105.7453      82-105.7300      83-105.1136      84-105.1169      85-105.0705
      86-105.0923      87-104.8359      88-104.8303      89-104.9602      90-104.9660
      91-105.0289      92-105.0439      93-105.1641      94-105.1475      95-105.7008
      96-105.7132      97-122.0949      98-122.1028      99-122.3759     100-122.3822
     101-122.4907     102-122.4905     103-122.5238     104-122.5416     105 -71.1809
     106 -71.1678     107 -72.2460     108 -72.2468     109 -71.7720     110 -71.7480
     111 -71.7945     112 -71.8048     113 -71.5192     114 -71.5248     115 -71.6092
     116 -71.6172     117 -72.0359     118 -72.0339     119 -71.7743     120 -71.7726
     121 -71.3902     122 -71.3860     123 -72.0242     124 -72.0445     125 -70.9720
     126 -70.9857     127 -71.4716     128 -71.4545

−12.95 3.244; −11.45 3.244; −9.95 3.242; −8.45 3.156; −6.95 −1.513; −5.45 −2.199; −3.95 −4.298; −2.45 −0.663; −0.95 −3.720; 0.55 −3.496; 2.05 −1.217; 3.55 −3.732; 5.05 −1.597; 6.55 −2.803; 8.05 1.529; 9.55 3.252; 11.05 3.270; 12.55 3.271

 average (electrostatic) potential at core
       1-129.1892       2-129.2649       3-129.1803       4-129.2495       5-124.5462
       6-124.5512       7-128.9871       8-129.0395       9-130.4748      10-130.3206
      11-129.0185      12-129.6202      13-129.6501      14-129.0374      15-130.4190
      16-130.2285      17-125.5913      18-125.5979      19-129.6324      20-129.6630
      21-125.6026      22-125.6099      23-129.5075      24-129.4708      25-129.4959
      26-129.4584      27-129.5110      28-129.5404      29-130.0240      30-130.0221
      31-124.8052      32-124.8056      33-129.5336      34-129.5051      35-129.9980
      36-130.0012      37-129.1230      38-129.1263      39-129.1431      40-129.1420
      41-129.2767      42-129.2683      43-129.2757      44-129.2682      45-124.8454
      46-124.8446      47-129.2430      48-129.2258      49-129.1976      50-129.2073
      51-129.2529      52-129.3104      53-129.2931      54-129.2362      55-129.1964
      56-129.2088      57-125.7742      58-125.7680      59-129.3102      60-129.2930
      61-125.7111      62-125.7166      63-129.0305      64-129.0269      65-128.9970
      66-128.9941      67-129.5054      68-129.4936      69-130.5896      70-130.4574
      71-124.7476      72-124.7359      73-129.4944      74-129.5074      75-130.5041
      76-130.6354      77-129.0421      78-129.0812      79-129.0835      80-129.0471
      81-105.7443      82-105.7290      83-105.1124      84-105.1156      85-105.0690
      86-105.0908      87-104.8353      88-104.8297      89-104.9583      90-104.9641
      91-105.0269      92-105.0419      93-105.1623      94-105.1456      95-105.6988
      96-105.7113      97-122.0952      98-122.1030      99-122.3758     100-122.3821
     101-122.4894     102-122.4890     103-122.5226     104-122.5403     105 -71.1820
     106 -71.1689     107 -72.2454     108 -72.2462     109 -71.7707     110 -71.7468
     111 -71.7949     112 -71.8053     113 -71.5174     114 -71.5230     115 -71.6079
     116 -71.6160     117 -72.0348     118 -72.0327     119 -71.7722     120 -71.7705
     121 -71.3880     122 -71.3839     123 -72.0223     124 -72.0428     125 -70.9698
     126 -70.9837     127 -71.4697     128 -71.4526

−12.95 3.239; −11.45 3.239; −9.95 3.237; −8.45 3.152; −6.95 −1.516; −5.45 −2.201; −3.95 −4.299; −2.45 −0.663; −0.95 −3.718; 0.55 −3.494; 2.05 −1.215; 3.55 −3.729; 5.05 −1.595; 6.55 −2.801; 8.05 1.532; 9.55 3.255; 11.05 3.273; 12.55 3.274
```

The vacuum level less the inner cores' mean is 3.258 − (−115.492) = 118.750 eV on the first, and 3.257 − (−115.491) = 118.748 on the second.

At each point of the relaxation the driver returned the mean vacuum level and the held cores' mean potential, in eV.

| Point | Vacuum | Cores | Difference |
| --- | --- | --- | --- |
| 1 | 3.258 | −115.492 | 118.750 |
| 2 | 3.203 | −115.442 | 118.645 |
| 3 | 3.206 | −115.440 | 118.646 |
| 4 | 3.200 | −115.433 | 118.633 |
| 5 | 3.194 | −115.430 | 118.624 |
| 6 | 3.198 | −115.435 | 118.633 |

For both energies the error in eV is 0.119 for the inner cores' scatter, 0.134 for the field inside, 0.013 for the last step of the relaxation and 0.002 for the mesh, which combine as √(0.119² + 0.134² + 0.013² + 0.002²) = 0.180. The slab's highest filled level lies 0.31 eV above the crystal's valence top. Within the atoms' spheres it is 67% Br p, 30% O p and 2% Ca d, with 87% on the 37% of the atoms that lie within 2.5 Å of the outermost. The slab's lowest empty level lies 0.49 eV below the crystal's conduction bottom. Within the atoms' spheres it is 96% O p and 2% O d, with 98% on the 37% of the atoms that lie within 2.5 Å of the outermost.

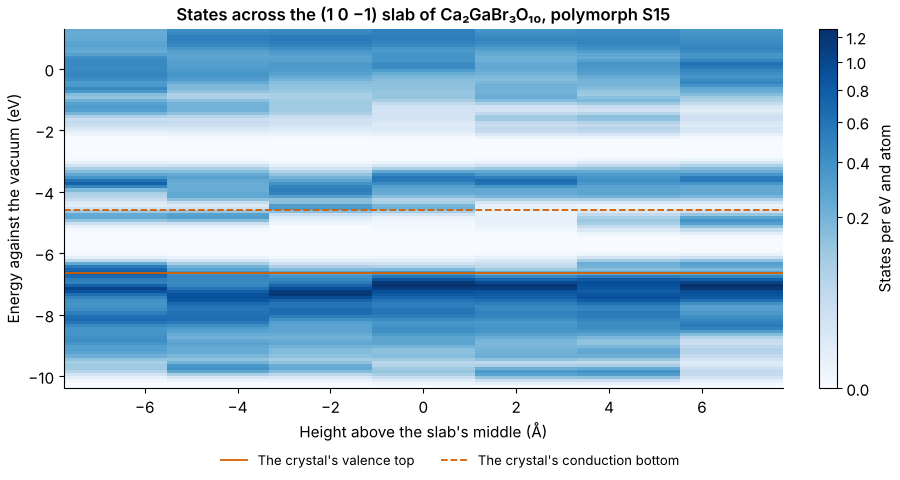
The density of states in slices across the (1 0 −1) slab in r²SCAN+rVV10, counting only what lies within the atoms' spheres, with each atom shared between its two nearest slices. It comes from a 2×1×1 mesh with each level broadened by a Gaussian of 0.1 eV, so edges are blurred and a wide band can show false dips. The colour scale is stretched at its low end, so that faint states show.

These are the states per eV and atom near the edges, by slices of height in Å. Energies are in eV from the crystal's valence top.

| Energy | −7.7 to −5.5 | −5.5 to −3.3 | −3.3 to −1.1 | −1.1 to 1.1 | 1.1 to 3.3 | 3.3 to 5.5 | 5.5 to 7.7 |
| --- | --- | --- | --- | --- | --- | --- | --- |
| −2.49 | 0.312 | 0.246 | 0.172 | 0.144 | 0.199 | 0.247 | 0.070 |
| −2.29 | 0.370 | 0.294 | 0.263 | 0.274 | 0.181 | 0.133 | 0.032 |
| −2.09 | 0.394 | 0.211 | 0.211 | 0.277 | 0.233 | 0.184 | 0.071 |
| −1.89 | 0.375 | 0.286 | 0.275 | 0.398 | 0.361 | 0.364 | 0.321 |
| −1.69 | 0.450 | 0.414 | 0.286 | 0.382 | 0.359 | 0.428 | 0.547 |
| −1.49 | 0.664 | 0.643 | 0.404 | 0.425 | 0.404 | 0.473 | 0.448 |
| −1.29 | 0.519 | 0.607 | 0.651 | 0.587 | 0.495 | 0.538 | 0.344 |
| −1.09 | 0.382 | 0.598 | 0.596 | 0.521 | 0.455 | 0.498 | 0.301 |
| −0.89 | 0.391 | 0.843 | 0.723 | 0.596 | 0.634 | 0.798 | 0.621 |
| −0.69 | 0.633 | 0.909 | 1.180 | 0.834 | 0.807 | 0.868 | 0.871 |
| −0.49 | 1.030 | 0.588 | 0.934 | 1.108 | 1.108 | 0.848 | 1.175 |
| −0.29 | 0.492 | 0.436 | 0.534 | 1.147 | 0.988 | 0.923 | 1.057 |
| −0.09 | 0.693 | 0.468 | 0.383 | 0.578 | 0.450 | 0.532 | 0.477 |
| 0.11 | 0.704 | 0.284 | 0.169 | 0.179 | 0.109 | 0.151 | 0.176 |
| 0.31 | 0.251 | 0.090 | 0.028 | 0.024 | 0.031 | 0.221 | 0.300 |
| 0.51 | 0.004 | 0.001 | 0.000 | 0.001 | 0.002 | 0.019 | 0.025 |
| 0.71 | 0.000 | 0.000 | 0.000 | 0.000 | 0.000 | 0.000 | 0.000 |
| 0.91 | 0.000 | 0.000 | 0.000 | 0.000 | 0.000 | 0.000 | 0.000 |
| 1.11 | 0.000 | 0.000 | 0.000 | 0.000 | 0.000 | 0.000 | 0.000 |
| 1.31 | 0.000 | 0.000 | 0.000 | 0.000 | 0.000 | 0.001 | 0.004 |
| 1.51 | 0.002 | 0.002 | 0.000 | 0.000 | 0.001 | 0.042 | 0.147 |
| 1.71 | 0.128 | 0.155 | 0.003 | 0.001 | 0.003 | 0.118 | 0.380 |
| 1.91 | 0.249 | 0.295 | 0.033 | 0.017 | 0.002 | 0.042 | 0.125 |
| 2.11 | 0.024 | 0.028 | 0.336 | 0.204 | 0.002 | 0.001 | 0.003 |
| 2.31 | 0.010 | 0.037 | 0.153 | 0.087 | 0.015 | 0.015 | 0.014 |
| 2.51 | 0.065 | 0.264 | 0.310 | 0.154 | 0.193 | 0.204 | 0.185 |
| 2.71 | 0.173 | 0.230 | 0.525 | 0.265 | 0.256 | 0.272 | 0.260 |
| 2.91 | 0.743 | 0.236 | 0.384 | 0.434 | 0.607 | 0.361 | 0.376 |
| 3.11 | 0.380 | 0.293 | 0.203 | 0.575 | 0.513 | 0.379 | 0.540 |
| 3.31 | 0.164 | 0.164 | 0.069 | 0.256 | 0.250 | 0.242 | 0.234 |
| 3.51 | 0.021 | 0.022 | 0.003 | 0.013 | 0.025 | 0.050 | 0.073 |
| 3.71 | 0.000 | 0.000 | 0.000 | 0.000 | 0.000 | 0.001 | 0.001 |
| 3.91 | 0.000 | 0.000 | 0.000 | 0.000 | 0.000 | 0.000 | 0.000 |
| 4.11 | 0.000 | 0.000 | 0.000 | 0.000 | 0.000 | 0.000 | 0.000 |
| 4.31 | 0.000 | 0.000 | 0.000 | 0.000 | 0.000 | 0.000 | 0.000 |
| 4.51 | 0.001 | 0.001 | 0.001 | 0.002 | 0.011 | 0.014 | 0.003 |

### The hybrid's correction

A semilocal functional usually puts a crystal's filled levels too high and its gap too narrow. The effect of the hybrid HSE06 is found on a thin slab of 64 atoms cut on (1 0 −1) and relaxed in PET-OMat, and on the crystal. Each is run in both functionals at one geometry, cutoff (500 eV) and mesh, so that those errors cancel. The slab gives the move of the valence top against the vacuum, and the crystal the change of the gap.

The thin slab in r²SCAN+rVV10, with its cycles, its levels at the two edges and its planar average:

```
       N       E                     dE             d eps       ncg     rms          rms(c)
DAV:   1    -0.592135139037E+03   -0.59214E+03   -0.12761E+01  1515   0.154E+01    0.428E+00
DAV:   2    -0.592219987459E+03   -0.84848E-01   -0.13018E+00  2190   0.421E+00    0.420E+00
DAV:   3    -0.592228022517E+03   -0.80351E-02   -0.11832E-01  2325   0.109E+00    0.446E+00
DAV:   4    -0.592229443474E+03   -0.14210E-02   -0.15669E-02  2325   0.336E-01    0.466E+00
DAV:   5    -0.592223600374E+03    0.58431E-02   -0.10238E-02  1980   0.450E-01    0.701E+00
DAV:   6    -0.592224116579E+03   -0.51620E-03   -0.26059E-01  1905   0.222E+00    0.172E+00
DAV:   7    -0.592226929367E+03   -0.28128E-02   -0.25727E-02  2040   0.564E-01    0.120E+00
DAV:   8    -0.592226531847E+03    0.39752E-03   -0.56477E-03  2340   0.246E-01    0.620E-01
DAV:   9    -0.592226546641E+03   -0.14794E-04   -0.10498E-03  2085   0.103E-01    0.716E-01
DAV:  10    -0.592226777341E+03   -0.23070E-03   -0.13800E-03  2115   0.136E-01    0.721E-01
DAV:  11    -0.592227445256E+03   -0.66792E-03   -0.76416E-04  2085   0.827E-02    0.463E-01
DAV:  12    -0.592227644595E+03   -0.19934E-03   -0.59380E-05  1350   0.355E-02    0.381E-01
DAV:  13    -0.592227837461E+03   -0.19287E-03   -0.61318E-05  1365   0.285E-02    0.288E-01
DAV:  14    -0.592228029364E+03   -0.19190E-03   -0.29822E-05  1035   0.247E-02    0.200E-01
DAV:  15    -0.592228293786E+03   -0.26442E-03   -0.12437E-04  1740   0.371E-02    0.681E-02
DAV:  16    -0.592228396166E+03   -0.10238E-03   -0.28223E-05  1035   0.245E-02    0.208E-02
DAV:  17    -0.592228468965E+03   -0.72799E-04   -0.19447E-05   990   0.202E-02    0.252E-02
DAV:  18    -0.592228478162E+03   -0.91970E-05   -0.12252E-05   960   0.192E-02
   1 F= -.59222848E+03 E0= -.59222848E+03  d E =-.778302E-33  mag=    32.0000

 spin component 1
 k-point     1 :       0.0000    0.0000    0.0000
  band No.  band energies     occupation 
    242      -4.3026      1.00000
    243      -4.2988      1.00000
    244      -4.2741      1.00000
    245       0.1457      0.00000
    246       0.6421      0.00000
    247       0.9014      0.00000

 spin component 2
 k-point     1 :       0.0000    0.0000    0.0000
  band No.  band energies     occupation 
    210      -4.4003      1.00000
    211      -4.3562      1.00000
    212      -4.3082      1.00000
    213      -3.1240      0.00000
    214      -3.0833      0.00000
    215      -3.0250      0.00000

−10.32 2.118; −9.82 2.118; −9.32 2.118; −8.82 2.118; −8.32 2.118; −7.82 2.117; −7.32 2.117; −6.82 2.116; −6.32 2.116; −5.82 2.113; −5.32 2.102; −4.82 2.051; −4.32 1.787; −3.82 0.276; −3.32 −2.525; −2.82 −3.660; −2.32 −2.579; −1.82 −3.183; −1.32 −3.432; −0.82 −5.007; −0.32 −5.301; 0.18 −4.164; 0.68 −3.769; 1.18 −2.445; 1.68 −4.030; 2.18 −5.143; 2.68 −3.992; 3.18 −3.047; 3.68 −1.179; 4.18 −1.217; 4.68 0.319; 5.18 1.832; 5.68 2.155; 6.18 2.226; 6.68 2.241; 7.18 2.245; 7.68 2.246; 8.18 2.247; 8.68 2.247; 9.18 2.247; 9.68 2.248; 10.18 2.248
```

The crystal in r²SCAN+rVV10:

```
       N       E                     dE             d eps       ncg     rms          rms(c)
DAV:   1    -0.600380794559E+03   -0.60038E+03   -0.12509E+01  3345   0.160E+01    0.382E+00
DAV:   2    -0.600465605919E+03   -0.84811E-01   -0.12699E+00  4260   0.420E+00    0.417E+00
DAV:   3    -0.600474453799E+03   -0.88479E-02   -0.11029E-01  4515   0.954E-01    0.458E+00
DAV:   4    -0.600475031928E+03   -0.57813E-03   -0.12877E-02  4365   0.269E-01    0.534E+00
DAV:   5    -0.600464659754E+03    0.10372E-01   -0.10340E-01  3810   0.151E+00    0.395E+00
DAV:   6    -0.600461687486E+03    0.29723E-02   -0.36250E-02  4365   0.680E-01    0.328E+00
DAV:   7    -0.600460102219E+03    0.15853E-02   -0.65462E-03  4395   0.294E-01    0.253E+00
DAV:   8    -0.600458444233E+03    0.16580E-02   -0.25798E-03  4470   0.197E-01    0.200E+00
DAV:   9    -0.600457008042E+03    0.14362E-02   -0.13635E-03  4455   0.117E-01    0.158E+00
DAV:  10    -0.600455550283E+03    0.14578E-02   -0.75706E-04  4065   0.926E-02    0.109E+00
DAV:  11    -0.600453516194E+03    0.20341E-02   -0.11459E-03  3705   0.148E-01    0.222E-01
DAV:  12    -0.600452969248E+03    0.54695E-03   -0.87327E-04  4350   0.838E-02    0.693E-02
DAV:  13    -0.600452720777E+03    0.24847E-03   -0.14702E-04  3330   0.389E-02    0.191E-01
DAV:  14    -0.600452549173E+03    0.17160E-03   -0.10873E-04  3225   0.388E-02    0.284E-01
DAV:  15    -0.600452597709E+03   -0.48535E-04   -0.39641E-05  2385   0.252E-02    0.253E-01
DAV:  16    -0.600452701185E+03   -0.10348E-03   -0.98824E-06  1920   0.165E-02    0.183E-01
DAV:  17    -0.600452738885E+03   -0.37701E-04   -0.65536E-06  1920   0.133E-02    0.156E-01
DAV:  18    -0.600452781622E+03   -0.42737E-04   -0.57701E-06  1920   0.123E-02    0.125E-01
DAV:  19    -0.600452836544E+03   -0.54921E-04   -0.53807E-06  1920   0.110E-02    0.837E-02
DAV:  20    -0.600452876535E+03   -0.39992E-04   -0.42489E-06  1920   0.102E-02    0.522E-02
DAV:  21    -0.600452907568E+03   -0.31033E-04   -0.37586E-06  1920   0.882E-03    0.280E-02
DAV:  22    -0.600452933601E+03   -0.26033E-04   -0.30847E-06  1920   0.849E-03    0.758E-03
DAV:  23    -0.600452945091E+03   -0.11490E-04   -0.23724E-06  1920   0.700E-03
   1 F= -.60045295E+03 E0= -.60045295E+03  d E =-.397328E-36  mag=    32.0000

 spin component 1
 k-point     1 :       0.0000    0.0000    0.0000
  band No.  band energies     occupation 
    242      -0.4038      1.00000
    243      -0.3430      1.00000
    244      -0.3150      1.00000
    245       4.3003      0.00000
    246       4.9726      0.00000
    247       5.2286      0.00000

 spin component 2
 k-point     2 :       0.5000    0.0000    0.0000
  band No.  band energies     occupation 
    210      -0.4815      1.00000
    211      -0.3965      1.00000
    212      -0.3470      1.00000
    213       1.7545      0.00000
    214       1.7702      0.00000
    215       1.8334      0.00000
```

The thin slab in HSE06, with its cycles, its levels at the two edges and its planar average:

```
       N       E                     dE             d eps       ncg     rms          rms(c)
DAV:   1    -0.449326482083E+03   -0.44933E+03   -0.13608E+01  1830   0.231E+01    0.469E+00
DAV:   2    -0.449558440283E+03   -0.23196E+00   -0.21362E+00  1860   0.528E+00    0.377E+00
DAV:   3    -0.449460925871E+03    0.97514E-01   -0.59158E-01  2160   0.398E+00    0.141E+00
DAV:   4    -0.449471824483E+03   -0.10899E-01   -0.74602E-02  1800   0.918E-01    0.117E+00
DAV:   5    -0.449465564919E+03    0.62596E-02   -0.74581E-02  1950   0.110E+00    0.593E-01
DAV:   6    -0.449465088730E+03    0.47619E-03   -0.98133E-03  1590   0.317E-01    0.474E-01
DAV:   7    -0.449461811531E+03    0.32772E-02   -0.30452E-02  2100   0.715E-01    0.258E-01
DAV:   8    -0.449463176141E+03   -0.13646E-02   -0.63320E-03  1650   0.190E-01    0.270E-01
DAV:   9    -0.449462000056E+03    0.11761E-02   -0.11718E-03  2040   0.184E-01    0.150E-01
DAV:  10    -0.449462066692E+03   -0.66636E-04   -0.46182E-03  2070   0.229E-01    0.119E-01
DAV:  11    -0.449462001482E+03    0.65209E-04   -0.44145E-04  1770   0.105E-01    0.696E-02
DAV:  12    -0.449462278466E+03   -0.27698E-03   -0.26330E-03  1950   0.187E-01    0.130E-01
DAV:  13    -0.449462128330E+03    0.15014E-03   -0.31518E-04  1800   0.819E-02    0.107E-01
DAV:  14    -0.449461990531E+03    0.13780E-03   -0.34626E-04  1980   0.578E-02    0.510E-02
DAV:  15    -0.449462113269E+03   -0.12274E-03   -0.81998E-04  1950   0.939E-02    0.673E-02
DAV:  16    -0.449462313740E+03   -0.20047E-03   -0.25665E-04  2040   0.406E-02    0.123E-01
DAV:  17    -0.449462281885E+03    0.31855E-04   -0.91259E-06  1290   0.148E-02    0.128E-01
DAV:  18    -0.449462298399E+03   -0.16514E-04   -0.43224E-06  1200   0.815E-03    0.139E-01
DAV:  19    -0.449462144200E+03    0.15420E-03   -0.12194E-04  1650   0.449E-02    0.942E-02
DAV:  20    -0.449462146667E+03   -0.24671E-05   -0.58530E-04  1980   0.816E-02    0.291E-02
DAV:  21    -0.449462299396E+03   -0.15273E-03   -0.24987E-04  2100   0.460E-02    0.665E-02
DAV:  22    -0.449462288732E+03    0.10665E-04   -0.29891E-05  1560   0.230E-02    0.545E-02
DAV:  23    -0.449462293520E+03   -0.47883E-05   -0.10298E-04  1800   0.309E-02    0.217E-02
DAV:  24    -0.449462308008E+03   -0.14488E-04   -0.19240E-05  1470   0.109E-02    0.121E-02
DAV:  25    -0.449462316204E+03   -0.81961E-05   -0.21220E-06   990   0.956E-03    0.157E-02
DAV:  26    -0.449462340680E+03   -0.24476E-04   -0.26391E-05  1530   0.164E-02    0.340E-02
DAV:  27    -0.449462362734E+03   -0.22053E-04   -0.48294E-06   990   0.988E-03    0.350E-02
DAV:  28    -0.449462359065E+03    0.36686E-05   -0.98291E-06  1290   0.117E-02
   1 F= -.44946236E+03 E0= -.44946236E+03  d E =-.708372E-30  mag=    32.0000

 spin component 2
 k-point     1 :       0.0000    0.0000    0.0000
  band No.  band energies     occupation 
    210      -4.9355      1.00000
    211      -4.8791      1.00000
    212      -4.8276      1.00000
    213      -2.4671      0.00000
    214      -2.4280      0.00000
    215      -2.3718      0.00000

−10.32 2.127; −9.82 2.127; −9.32 2.127; −8.82 2.127; −8.32 2.127; −7.82 2.127; −7.32 2.127; −6.82 2.127; −6.32 2.126; −5.82 2.124; −5.32 2.113; −4.82 2.061; −4.32 1.796; −3.82 0.279; −3.32 −2.525; −2.82 −3.658; −2.32 −2.588; −1.82 −3.194; −1.32 −3.444; −0.82 −5.018; −0.32 −5.311; 0.18 −4.176; 0.68 −3.777; 1.18 −2.462; 1.68 −4.045; 2.18 −5.161; 2.68 −4.011; 3.18 −3.058; 3.68 −1.191; 4.18 −1.222; 4.68 0.316; 5.18 1.832; 5.68 2.158; 6.18 2.229; 6.68 2.244; 7.18 2.248; 7.68 2.248; 8.18 2.249; 8.68 2.249; 9.18 2.249; 9.68 2.249; 10.18 2.249
```

The crystal in HSE06:

```
       N       E                     dE             d eps       ncg     rms          rms(c)
DAV:   1    -0.454806838333E+03   -0.45481E+03   -0.12047E+01  3660   0.232E+01    0.450E+00
DAV:   2    -0.455049288528E+03   -0.24245E+00   -0.22533E+00  3600   0.574E+00    0.364E+00
DAV:   3    -0.454976865269E+03    0.72423E-01   -0.47570E-01  4140   0.361E+00    0.135E+00
DAV:   4    -0.454985203205E+03   -0.83379E-02   -0.65828E-02  3810   0.900E-01    0.113E+00
DAV:   5    -0.454980517937E+03    0.46853E-02   -0.35142E-02  3870   0.818E-01    0.438E-01
DAV:   6    -0.454980324569E+03    0.19337E-03   -0.46128E-03  3450   0.272E-01    0.303E-01
DAV:   7    -0.454980118807E+03    0.20576E-03   -0.16478E-02  4080   0.508E-01    0.226E-01
DAV:   8    -0.454979982694E+03    0.13611E-03   -0.25045E-03  3360   0.168E-01    0.179E-01
DAV:   9    -0.454979473964E+03    0.50873E-03   -0.86617E-04  4140   0.128E-01    0.892E-02
DAV:  10    -0.454979478282E+03   -0.43186E-05   -0.14107E-03  4350   0.109E-01    0.461E-02
DAV:  11    -0.454979522113E+03   -0.43831E-04   -0.15328E-04  3480   0.373E-02    0.531E-02
DAV:  12    -0.454979483554E+03    0.38559E-04   -0.19113E-04  3960   0.628E-02    0.148E-02
DAV:  13    -0.454979492196E+03   -0.86424E-05   -0.47024E-05  3060   0.180E-02    0.177E-02
DAV:  14    -0.454979485016E+03    0.71804E-05   -0.20728E-05  3090   0.253E-02    0.832E-03
DAV:  15    -0.454979487761E+03   -0.27445E-05   -0.94192E-06  2220   0.909E-03
   1 F= -.45497949E+03 E0= -.45497949E+03  d E =-.111160E-13  mag=    32.0000

 spin component 1
 k-point     1 :       0.0000    0.0000    0.0000
  band No.  band energies     occupation 
    242      -1.0019      1.00000
    243      -0.8995      1.00000
    244      -0.8680      1.00000
    245       4.6896      0.00000
    246       5.4177      0.00000
    247       5.6897      0.00000

 spin component 2
 k-point     2 :       0.5000    0.0000    0.0000
  band No.  band energies     occupation 
    210      -1.0038      1.00000
    211      -0.8860      1.00000
    212      -0.8762      1.00000
    213       2.4769      0.00000
    214       2.4928      0.00000
    215       2.5493      0.00000
```

| eV | r²SCAN+rVV10 | HSE06 |
| --- | --- | --- |
| Slab (1×1×1): vacuum level | 2.183 | 2.188 |
| Slab: highest filled level | −4.274 | −4.828 |
| Slab: their difference | 6.457 | 7.016 |
| Crystal (2×1×1): highest filled level | −0.315 | −0.868 |
| Crystal: lowest empty level | 1.754 | 2.477 |
| Crystal: gap on that mesh | 2.069 | 3.345 |

HSE06 changes the ionisation energy by 7.016 − 6.457 = +0.559 eV, and the gap by +1.276 eV, to 3.34. The electron affinity therefore changes by −0.717 eV. These changes are applied to every face, which assumes that the thin slab's levels respond as the crystal's do. As a test, the thin slab's own gap goes from 1.150 to 2.361 eV, a change that differs from the crystal's by 0.065 eV. That is taken as the error of the shift, though it tests the gap and not the valence top alone.

### The alignment

| Face | Ionisation energy, r²SCAN+rVV10 (eV) | Electron affinity (eV) | Ionisation energy, shifted by HSE06 (eV) | Electron affinity (eV) |
| --- | --- | --- | --- | --- |
| (1 0 −1) | 6.65 | 4.58 | 7.21 | 3.87 |

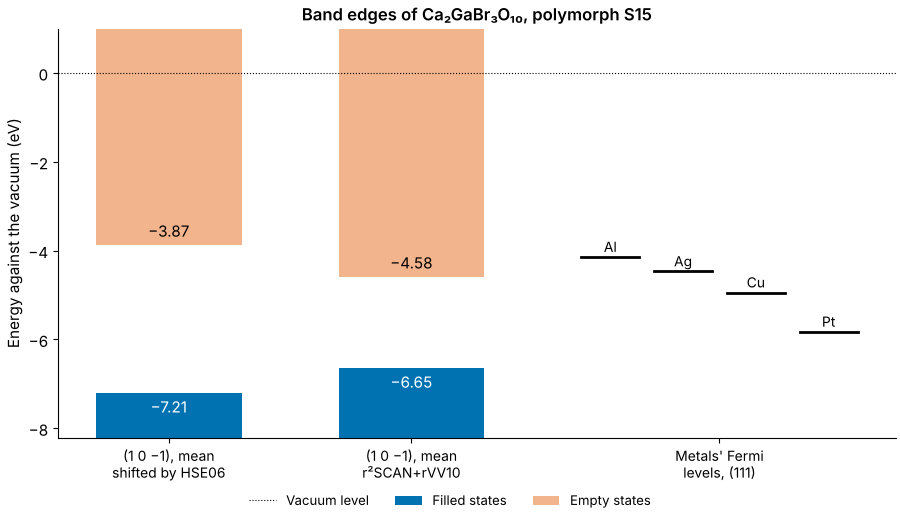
The band edges against the vacuum, face by face, beside the Fermi levels of metals as calculated in r²SCAN+rVV10. A mean is that of a slab's two unlike sides.

In r²SCAN+rVV10 the (1 0 −1) slab has a filled level 0.31 eV above the valence top, with 87% of it on the outer 30% of the atoms and an empty level 0.49 eV below the conduction bottom, with 98% of it on the outer 30% of the atoms.

By the Schottky–Mott rule a metal of work function Φ has a barrier of Φ less the affinity for electrons, and of the ionisation energy less Φ for holes. A negative barrier means that carriers spill in. Real interfaces have states of their own, which draw the barriers toward a common value. The metals' work functions come from (111) slabs, calculated in r²SCAN+rVV10 by the same method. For each, the Fermi level and the planar average were:

```
Al, 9 layers, 20×20×1 mesh

 E-fermi :   4.0038     XC(G=0):  -7.6679     alpha+bet : -9.9940

−14.64 8.146; −13.14 8.146; −11.64 8.032; −10.14 3.371; −8.64 −3.695; −7.14 −11.490; −5.64 3.044; −4.14 −6.661; −2.64 −9.401; −1.14 3.188; 0.36 −9.142; 1.86 −6.858; 3.36 3.047; 4.86 −11.383; 6.36 −4.547; 7.86 2.814; 9.36 −13.411; 10.86 7.278; 12.36 8.130; 13.86 8.147; 15.36 8.145
```

So Al has 8.146 − (4.004) = 4.14 eV.

```
Ag, 9 layers, 20×20×1 mesh

 E-fermi :   3.0705     XC(G=0):  -8.9833     alpha+bet : -6.3007

−15.12 7.538; −13.62 7.537; −12.12 7.489; −10.62 5.384; −9.12 −10.134; −7.62 −4.396; −6.12 2.654; −4.62 −13.264; −3.12 0.235; −1.62 −0.237; −0.12 −13.071; 1.38 2.918; 2.88 −5.026; 4.38 −9.917; 5.88 3.656; 7.38 −9.875; 8.88 −4.741; 10.38 3.585; 11.88 7.450; 13.38 7.536; 14.88 7.538
```

So Ag has 7.538 − (3.070) = 4.47 eV.

```
Cu, 10 layers, 22×22×1 mesh

 E-fermi :   1.7365     XC(G=0):  -9.4817     alpha+bet : -7.3724

−14.81 6.679; −13.31 6.674; −11.81 6.627; −10.31 4.255; −8.81 −5.879; −7.31 −8.695; −5.81 −1.137; −4.31 0.255; −2.81 −7.567; −1.31 −7.301; 0.19 0.661; 1.69 −1.623; 3.19 −9.003; 4.69 −5.147; 6.19 1.355; 7.69 −3.765; 9.19 −9.046; 10.69 5.743; 12.19 6.656; 13.69 6.675; 15.19 6.680
```

So Cu has 6.679 − (1.736) = 4.94 eV.

```
Pt, 9 layers, 20×20×1 mesh

 E-fermi :   4.3449     XC(G=0): -10.1580     alpha+bet : -9.2344

−14.69 10.172; −13.19 10.170; −11.69 10.127; −10.19 6.765; −8.69 −10.223; −7.19 −10.721; −5.69 3.965; −4.19 −12.144; −2.69 −10.215; −1.19 3.995; 0.31 −12.902; 1.81 −9.117; 3.31 3.831; 4.81 −13.684; 6.31 −8.427; 7.81 4.113; 9.31 −14.334; 10.81 9.616; 12.31 10.164; 13.81 10.171; 15.31 10.172
```

So Pt has 10.172 − (4.345) = 5.83 eV.

The barriers are those on (1 0 −1), as the mean of its two sides, in the HSE06-shifted levels, whose ionisation energy is 7.21 eV and affinity 3.87 eV.

| Metal | Φ on (111) (eV) | Barrier for electrons (eV) | Barrier for holes (eV) |
| --- | --- | --- | --- |
| Al | 4.14 | 0.28 | 3.07 |
| Ag | 4.47 | 0.60 | 2.74 |
| Cu | 4.94 | 1.08 | 2.27 |
| Pt | 5.83 | 1.96 | 1.38 |

### Wall times

VASP, r²SCAN+rVV10: the crystal of 64 atoms on a 3×3×2 mesh took 93 minutes on a machine with 16 CPU cores. VASP, HSE06 and r²SCAN+rVV10 together: the crystal of 64 atoms on a 2×1×1 mesh took 22 minutes on a machine with 60 CPU cores. VASP, HSE06 and r²SCAN+rVV10 together: the thin slab of 64 atoms on a 1×1×1 mesh took 188 minutes on half of a machine with 60 CPU cores.

### Result

On (1 0 −1), the lowest of the faces that give band edges in DFT, the ionisation energy is 7.21 ± 0.19 eV and the electron affinity 3.87 ± 0.19 eV in the HSE06-shifted levels, with a gap of 3.34 eV. These are the means of its two unlike sides. The error in eV is 0.119 for the inner cores' scatter, 0.134 for the field inside, 0.013 for the last step of the relaxation, 0.002 for the mesh and 0.065 for the hybrid's shift, which combine as √(0.119² + 0.134² + 0.013² + 0.002² + 0.065²) = 0.191, and leaves out the functional's own. In r²SCAN+rVV10 they are 6.65 and 4.58 eV, which shows how much the functional matters.

By the Schottky–Mott rule, which ignores the interface's own states, the barrier for electrons from Al is 0.28 eV, and that for holes from Pt is 1.38 eV. Water's redox levels weren't simulated, so nothing is claimed about splitting it.

### Limits

The faces are clean and in vacuum. Water, adsorbates or another termination add dipoles, which would move these levels. Spin–orbit coupling is left out, and would move an edge that lies on a heavy element.

The relaxation is unfinished on (1 0 −1) (forces of up to 1.9 eV/Å), so the levels there may still move by more than any ± shows. In DFT 2 moments on (1 0 −1) ended over 0.7 μB from the crystal's, so the levels there may be those of another spin or charge state.

## Optical transitions of the defects in polymorph S15 of Ca₂GaBr₃O₁₀

Light moves an electron faster than the atoms can follow. So a defect absorbs at its level's distance from a band plus the energy by which its new charge then relaxes, and emits at that distance less the relaxation of its old one. Each of those relaxation energies needs one charge calculated with the atoms where the other charge had left them.

The supercell of 128 atoms, the settings of VASP's r²SCAN+rVV10, the formation energy and the crystal's chemical potentials are those of the native point defects. There the perfect cell's energy was −1116.5251 eV, and the band edges gave E_v = −1.152 eV and a gap of 1.91 eV.

In such a cell the atoms screen the old charge q′, and only the electrons screen the new one, q. A unit charge's images cost 0.5965 eV with the electronic permittivity (the mean over directions of the one that DFT gave for the dielectric response, with principal values of 2.43, 2.43 and 2.43) and 0.3137 eV with the static one, so the relaxed atoms hold a charge p = −q′(1 − 0.3137/0.5965). After Gake, Kumagai, Freysoldt and Oba, the correction is then the old charge's own, less 0.5965(q′ + p)², plus 0.5965(q + p)², less (q + p)C + (q − q′)C′. C is the constant by which the sudden change of potential at the far atoms differs from a point charge's, and C′ is the old charge's such constant, from its table. That point charge is put on the atom with the largest share of the orbital, if that is over a quarter, and otherwise on the defect. A transition's error bar has those two constants' scatter and the two states' change with k. Levels in the gap were taken with common defects first. The list needn't be complete, and some of its defects may be rare.

### The Ca-on-Ga antisite (0/−1)

Among the native defects, the two relaxed states gave these values.

| State | E_defect − E_perfect (eV) | Far atoms' constant (V) | E_corr (eV) | E_f against the pure elements, at E_F = 0 (eV) |
|---|---|---|---|---|
| Ca-on-Ga antisite at 0 | 3.718 | 0.000 | 0.000 | −0.57 |
| Ca-on-Ga antisite at −1 | 3.431 | −0.025 | 0.289 | 0.59 |

At charge 0, with the atoms of charge −1, VASP ended with these iterations and levels, in eV.

```
       N       E                     dE             d eps       ncg     rms          rms(c)
...
DAV:  22    -0.111209079317E+04    0.19200E-02   -0.73097E-03  2104   0.222E-01    0.302E-01
DAV:  23    -0.111208975513E+04    0.10380E-02   -0.13702E-02  2472   0.252E-01    0.605E-01
DAV:  24    -0.111208772142E+04    0.20337E-02   -0.67280E-03  2552   0.198E-01    0.240E-01
DAV:  25    -0.111208755977E+04    0.16164E-03   -0.31915E-03  2080   0.118E-01    0.127E-01
DAV:  26    -0.111208716887E+04    0.39090E-03   -0.72117E-04  1416   0.889E-02    0.955E-02
DAV:  27    -0.111208693802E+04    0.23085E-03   -0.17208E-03  1896   0.108E-01
   1 F= -.11120869E+04 E0= -.11120834E+04  d E =-.713364E-02  mag=    55.0007

  free  energy   TOTEN  =     -1112.08693802 eV
  energy  without entropy=    -1112.07980438  energy(sigma->0) =    -1112.08337120

 spin component 1
 k-point     1 :       0.2300   -0.2300    0.2080
  band No.  band energies     occupation
    477      -1.3332      1.00000
    478      -1.3280      1.00000
    479      -1.2912      1.00000
    480      -1.2450      0.99907
    481      -1.2380      0.99559
    482      -1.2152      0.84177
    483      -1.1871      0.16356
    484       1.5272      0.00000
    485       1.5762      0.00000
    486       1.8206      0.00000
    487       1.8262      0.00000
    488       3.7135      0.00000
 spin component 2
 k-point     1 :       0.2300   -0.2300    0.2080
  band No.  band energies     occupation
    422      -1.4088      1.00000
    423      -1.3963      1.00000
    424      -1.3937      1.00000
    425      -1.3407      1.00000
    426      -1.3144      1.00000
    427      -1.3020      1.00000
    428       0.8139      0.00000
    429       0.8367      0.00000
    430       0.8656      0.00000
    431       0.9137      0.00000
    432       0.9210      0.00000
    433       0.9382      0.00000
```

This single point took 11 min of wall time on 16 CPU cores. Its potentials at the atoms were these, and are compared with those of the old charge's relaxed cell. Its atoms are O 1 to 80, Ca 81 to 97, Ga 98 to 104 and Br 105 to 128.

```
       1 -81.6365       2 -81.5029       3 -82.0222       4 -81.5938       5 -81.4628
       6 -81.7008       7 -81.7564       8 -81.5190       9 -81.5806      10 -82.0278
      11 -81.6395      12 -81.5677      13 -81.5092      14 -81.7580      15 -81.5821
      16 -81.6984      17 -78.2866      18 -77.5833      19 -78.2898      20 -77.4826
      21 -81.7076      22 -81.5293      23 -82.3153      24 -81.6009      25 -81.5858
      26 -81.6546      27 -81.5236      28 -81.6776      29 -81.5938      30 -82.3147
      31 -81.6951      32 -81.5671      33 -81.6657      34 -81.5051      35 -81.6030
      36 -81.6497      37 -77.5419      38 -77.5548      39 -77.3361      40 -77.4002
      41 -81.6742      42 -81.5419      43 -82.3972      44 -81.5680      45 -81.6068
      46 -81.7052      47 -81.7987      48 -81.6065      49 -81.5621      50 -82.3823
      51 -81.6726      52 -81.5220      53 -81.5870      54 -81.7934      55 -81.5829
      56 -81.7176      57 -78.2832      58 -77.4697      59 -78.2594      60 -77.4038
      61 -81.6730      62 -81.5436      63 -82.3638      64 -81.5588      65 -81.5854
      66 -81.6727      67 -81.7411      68 -81.5754      69 -81.5606      70 -82.3607
      71 -81.6798      72 -81.5504      73 -81.5573      74 -81.7386      75 -81.4597
      76 -81.6702      77 -78.3604      78 -77.5339      79 -78.3622      80 -77.4889
      81 -52.0534      82 -52.1251      83 -51.8525      84 -51.9139      85 -52.0894
      86 -52.1931      87 -52.0509      88 -51.9298      89 -51.2606      90 -52.0731
      91 -52.1029      92 -51.9422      93 -52.1039      94 -52.0630      95 -51.8837
      96 -52.0731      97 -52.1201      98 -74.0890      99 -74.0772     100 -74.0989
     101 -74.0021     102 -73.8940     103 -74.1049     104 -73.9134     105 -69.7789
     106 -69.6058     107 -69.1658     108 -69.1424     109 -69.7571     110 -69.7963
     111 -69.7275     112 -69.6183     113 -69.3730     114 -69.2775     115 -68.8815
     116 -69.8784     117 -69.6820     118 -69.4935     119 -69.1997     120 -69.1818
     121 -69.7539     122 -69.4676     123 -69.8870     124 -69.4550     125 -69.2605
     126 -69.2040     127 -69.7192     128 -69.5323
```

Here p = 0.474, and C = 0.115 V with a scatter of 0.077 V, so the correction is 0.289 − 0.5965 × (−0.526)² + 0.5965 × (0.474)² − (0.474)(0.115) − (+1)(−0.025) = +0.228 eV. Charge 0 then relaxes by (−1112.0834 + (0.228)) − (−1112.8070 + (0.000)) = 0.95 eV.

At charge −1, with the atoms of charge 0, VASP ended with these iterations and levels, in eV.

```
       N       E                     dE             d eps       ncg     rms          rms(c)
DAV:   1    -0.111204927471E+04   -0.11120E+04   -0.24052E-02  2200   0.161E-01    0.150E+00
DAV:   2    -0.111204707792E+04    0.21968E-02   -0.39306E-03  1368   0.100E-01    0.135E+00
DAV:   3    -0.111204631325E+04    0.76467E-03   -0.63922E-04  1136   0.517E-02
   1 F= -.11120463E+04 E0= -.11120433E+04  d E =-.598028E-02  mag=    64.0000

  free  energy   TOTEN  =     -1112.04631325 eV
  energy  without entropy=    -1112.04033297  energy(sigma->0) =    -1112.04332311

 spin component 1
 k-point     1 :       0.2300   -0.2300    0.2080
  band No.  band energies     occupation
    482      -1.1481      1.00000
    483      -1.0860      1.00000
    484      -0.9042      1.00000
    485      -0.5740      1.00000
    486      -0.4912      1.00000
    487       0.1916      1.00000
    488       3.6913      0.00000
    489       4.0396      0.00000
    490       4.2376      0.00000
    491       4.2865      0.00000
    492       4.4656      0.00000
    493       4.6040      0.00000
 spin component 2
 k-point     1 :       0.2300   -0.2300    0.2080
  band No.  band energies     occupation
    418      -1.1558      1.00000
    419      -1.0905      1.00000
    420      -0.9271      1.00000
    421      -0.4503      1.00000
    422      -0.3590      1.00000
    423       0.9077      0.87053
    424       0.9397      0.12909
    425       0.9713      0.00039
    426       0.9906      0.00000
    427       1.0006      0.00000
    428       1.0494      0.00000
    429       1.0691      0.00000
```

This single point took 88 min of wall time on 16 CPU cores. Its potentials at the atoms were these, and are compared with those of the old charge's relaxed cell. Its atoms are O 1 to 80, Ca 81 to 97, Ga 98 to 104 and Br 105 to 128.

```
       1 -81.7799       2 -81.6558       3 -82.0572       4 -81.7444       5 -81.5704
       6 -81.8480       7 -81.8451       8 -81.5765       9 -81.7340      10 -82.0338
      11 -81.7828      12 -81.6710      13 -81.5562      14 -81.8476      15 -81.7067
      16 -81.8529      17 -78.3399      18 -77.2548      19 -78.0759      20 -77.2481
      21 -81.7341      22 -81.5370      23 -81.9726      24 -81.7542      25 -81.7115
      26 -81.6877      27 -81.5571      28 -81.6521      29 -81.7463      30 -81.9444
      31 -81.7272      32 -81.7831      33 -81.6448      34 -81.5554      35 -81.7508
      36 -81.6815      37 -77.1827      38 -77.5086      39 -77.0973      40 -75.8005
      41 -81.8220      42 -81.6491      43 -81.9708      44 -81.6561      45 -81.7574
      46 -81.7776      47 -81.8853      48 -81.7757      49 -81.6413      50 -81.9279
      51 -81.8212      52 -81.6761      53 -81.7604      54 -81.8846      55 -81.7935
      56 -81.7830      57 -78.2421      58 -77.3220      59 -78.3890      60 -77.4429
      61 -81.8430      62 -81.7597      63 -82.0244      64 -81.5643      65 -81.8006
      66 -81.8738      67 -81.8781      68 -81.8113      69 -81.5713      70 -81.9955
      71 -81.8481      72 -81.5563      73 -81.7886      74 -81.8701      75 -81.5630
      76 -81.8734      77 -78.4461      78 -77.1342      79 -78.4662      80 -77.5602
      81 -51.8742      82 -52.1174      83 -51.4616      84 -51.5065      85 -51.7280
      86 -52.2625      87 -52.0550      88 -51.9284      89 -50.8780      90 -52.1892
      91 -52.1333      92 -51.9666      93 -52.2787      94 -52.1004      95 -51.8364
      96 -51.7724      97 -52.2200      98 -73.9465      99 -74.0658     100 -74.1685
     101 -74.0847     102 -73.6963     103 -74.1885     104 -73.6603     105 -69.8349
     106 -69.2978     107 -69.1802     108 -69.0623     109 -69.6736     110 -68.8983
     111 -69.8242     112 -69.6105     113 -69.0377     114 -69.3362     115 -68.3257
     116 -69.4271     117 -69.6225     118 -69.6871     119 -69.3008     120 -69.3784
     121 -69.7974     122 -69.4985     123 -69.6805     124 -69.5489     125 -69.3980
     126 -69.0289     127 -69.8653     128 -69.4656
```

Here p = 0.000, and C = −0.129 V with a scatter of 0.165 V, so the correction is 0.000 − 0.5965 × (0.000)² + 0.5965 × (−1.000)² − (−1.000)(−0.129) − (−1)(0.000) = +0.467 eV. Charge −1 then relaxes by (−1112.0433 + (0.467)) − (−1113.0939 + (0.289)) = 1.23 eV. At these atoms the electron is spread widely enough to count as a band's, so the defect's own relaxation energy may be larger than this.

The level is the difference of the two formation energies, 0.59 − (−0.57) = 1.15 eV above the valence band. At charge 0 a hole is on a host O 2.4 Å away. A sudden run had partly filled orbitals, so its energies are doubtful, and there is no band shape. A carrier spread out at the other charge's atoms, so the marked energies may be only bounds, with no band shape.

| The carrier comes from or goes to the | Zero-phonon line (eV) | Absorption (eV) | Emission (eV) | Width at 300 K (eV) |
|---|---|---|---|---|
| conduction band | 1.91 − 1.15 = 0.76 | 0.76 + 0.95 = 1.71 ± 0.11 | 0.76 − 1.23 = −0.47 ± 0.17 or less (so no light) |  |
| valence band | 1.15 | 1.15 + 1.23 = 2.38 ± 0.17 or more | 1.15 − 0.95 = 0.20 ± 0.11 |  |

### The Br-on-Ga antisite (+1/0)

Among the native defects, the two relaxed states gave these values.

| State | E_defect − E_perfect (eV) | Far atoms' constant (V) | E_corr (eV) | E_f against the pure elements, at E_F = 0 (eV) |
|---|---|---|---|---|
| Br-on-Ga antisite at +1 | 5.119 | 0.012 | 0.302 | 6.30 |
| Br-on-Ga antisite at 0 | 4.527 | 0.000 | 0.000 | 6.56 |

At charge +1, with the atoms of charge 0, VASP ended with these iterations and levels, in eV.

```
       N       E                     dE             d eps       ncg     rms          rms(c)
...
DAV:  21    -0.111093751445E+04    0.33371E-02   -0.10874E-02  2424   0.169E-01    0.303E-01
DAV:  22    -0.111093584081E+04    0.16736E-02   -0.48675E-03  2120   0.153E-01    0.408E-01
DAV:  23    -0.111093049357E+04    0.53472E-02   -0.10674E-02  2320   0.284E-01    0.293E-01
DAV:  24    -0.111092991369E+04    0.57988E-03   -0.97347E-03  2536   0.170E-01    0.294E-01
DAV:  25    -0.111092967048E+04    0.24321E-03   -0.26239E-03  1880   0.109E-01    0.161E-01
DAV:  26    -0.111092954151E+04    0.12897E-03   -0.11718E-03  1504   0.747E-02
   1 F= -.11109295E+04 E0= -.11109276E+04  d E =-.393168E-02  mag=    65.0005

  free  energy   TOTEN  =     -1110.92954151 eV
  energy  without entropy=    -1110.92560983  energy(sigma->0) =    -1110.92757567

 spin component 1
 k-point     1 :       0.2300   -0.2300    0.2080
  band No.  band energies     occupation
    480      -1.2432      1.00000
    481      -1.2288      1.00000
    482      -1.2159      1.00000
    483      -1.2022      1.00000
    484      -1.1915      1.00000
    485      -1.1640      1.00000
    486       1.4568      0.00000
    487       1.5890      0.00000
    488       3.6570      0.00000
    489       3.9118      0.00000
    490       4.0476      0.00000
    491       4.1307      0.00000
 spin component 2
 k-point     1 :       0.2300   -0.2300    0.2080
  band No.  band energies     occupation
    415      -1.4836      1.00000
    416      -1.4607      1.00000
    417      -1.4188      1.00000
    418      -1.3815      1.00000
    419      -1.3304      0.97582
    420      -1.3268      0.95708
    421      -1.2813      0.06710
    422       0.8366      0.00000
    423       0.9309      0.00000
    424       0.9436      0.00000
    425       0.9660      0.00000
    426       0.9807      0.00000
```

This single point took 10 min of wall time on 16 CPU cores. Its potentials at the atoms were these, and are compared with those of the old charge's relaxed cell. Its atoms are O 1 to 80, Ca 81 to 96, Ga 97 to 103 and Br 104 to 128.

```
       1 -81.3973       2 -81.2680       3 -82.1934       4 -81.3358       5 -81.3414
       6 -81.4829       7 -81.5619       8 -81.3909       9 -81.3262      10 -82.1989
      11 -81.3999      12 -81.2489      13 -81.3755      14 -81.5605      15 -81.2923
      16 -81.4798      17 -78.3906      18 -79.9894      19 -78.3727      20 -77.5917
      21 -81.4524      22 -81.3165      23 -82.2349      24 -81.4738      25 -81.2954
      26 -81.4210      27 -81.4658      28 -81.3824      29 -81.4607      30 -82.2202
      31 -81.4573      32 -81.4491      33 -81.3701      34 -81.4634      35 -81.3703
      36 -81.4175      37 -78.3151      38 -77.5055      39 -78.3310      40 -77.5401
      41 -81.4299      42 -81.2336      43 -82.3730      44 -81.3964      45 -81.3733
      46 -81.5573      47 -81.5646      48 -81.4154      49 -81.3910      50 -82.3673
      51 -81.4313      52 -81.2844      53 -81.4021      54 -81.5654      55 -81.3423
      56 -81.5557      57 -78.4629      58 -77.5753      59 -78.2963      60 -77.5658
      61 -81.4228      62 -81.4333      63 -82.2861      64 -81.3992      65 -81.3449
      66 -81.4871      67 -81.5570      68 -81.3618      69 -81.3928      70 -82.2704
      71 -81.4252      72 -81.3334      73 -81.3452      74 -81.5568      75 -81.3385
      76 -81.4839      77 -79.5010      78 -77.5307      79 -78.4986      80 -77.7603
      81 -52.1426      82 -52.5553      83 -52.4525      84 -52.2136      85 -52.6774
      86 -52.2923      87 -52.0670      88 -52.2331      89 -52.1652      90 -52.2659
      91 -52.1598      92 -52.1486      93 -52.1277      94 -52.1359      95 -52.0944
      96 -52.2307      97 -74.1236      98 -74.1339      99 -74.1610     100 -74.1304
     101 -74.0809     102 -74.5109     103 -74.1341     104 -74.1353     105 -69.8541
     106 -69.6192     107 -69.2812     108 -69.2971     109 -69.8025     110 -69.6354
     111 -69.7389     112 -69.7260     113 -69.3025     114 -69.3240     115 -69.8048
     116 -69.7723     117 -69.7428     118 -69.5490     119 -69.6389     120 -69.2289
     121 -69.8205     122 -69.5998     123 -69.7162     124 -69.5377     125 -69.1943
     126 -69.2759     127 -70.1574     128 -69.5703
```

Here p = 0.000, and C = 0.101 V with a scatter of 0.098 V, so the correction is 0.000 − 0.5965 × (0.000)² + 0.5965 × (1.000)² − (1.000)(0.101) − (+1)(0.000) = +0.495 eV. Charge +1 then relaxes by (−1110.9276 + (0.495)) − (−1111.4062 + (0.302)) = 0.67 eV.

At charge 0, with the atoms of charge +1, VASP ended with these iterations and levels, in eV.

```
       N       E                     dE             d eps       ncg     rms          rms(c)
DAV:   1    -0.111108735741E+04   -0.11111E+04   -0.59671E-02  2408   0.214E-01    0.669E-01
DAV:   2    -0.111108753641E+04   -0.17900E-03   -0.31713E-03  1392   0.823E-02    0.682E-01
DAV:   3    -0.111108716536E+04    0.37105E-03   -0.48261E-04  1248   0.451E-02
   1 F= -.11110872E+04 E0= -.11110860E+04  d E =-.226071E-02  mag=    64.0000

  free  energy   TOTEN  =     -1111.08716536 eV
  energy  without entropy=    -1111.08490465  energy(sigma->0) =    -1111.08603501

 spin component 1
 k-point     1 :       0.2300   -0.2300    0.2080
  band No.  band energies     occupation
    480      -1.1868      1.00000
    481      -1.0839      1.00000
    482      -0.9638      1.00000
    483      -0.8055      1.00000
    484      -0.6665      1.00000
    485       0.5749      1.00000
    486       2.0821      0.00000
    487       2.3802      0.00000
    488       3.6214      0.00000
    489       3.9871      0.00000
    490       4.1479      0.00000
    491       4.2384      0.00000
 spin component 2
 k-point     1 :       0.2300   -0.2300    0.2080
  band No.  band energies     occupation
    416      -1.1878      1.00000
    417      -1.0872      1.00000
    418      -0.9687      1.00000
    419      -0.7924      1.00000
    420      -0.6191      1.00000
    421       0.8129      0.96443
    422       0.8643      0.03338
    423       0.8799      0.00168
    424       0.8850      0.00049
    425       0.8972      0.00002
    426       0.9504      0.00000
    427       0.9675      0.00000
```

This single point took 185 min of wall time on 16 CPU cores. Its potentials at the atoms were these, and are compared with those of the old charge's relaxed cell. Its atoms are O 1 to 80, Ca 81 to 96, Ga 97 to 103 and Br 104 to 128.

```
       1 -81.6436       2 -81.5020       3 -82.2810       4 -81.4220       5 -81.6516
       6 -81.7490       7 -81.8295       8 -81.6294       9 -81.4090      10 -82.2689
      11 -81.6489      12 -81.2713      13 -81.6096      14 -81.8305      15 -81.5300
      16 -81.7506      17 -78.4402      18 -79.2793      19 -78.5263      20 -77.4849
      21 -81.6306      22 -81.5646      23 -82.2916      24 -81.6031      25 -81.5320
      26 -81.5667      27 -81.6980      28 -81.4027      29 -81.5916      30 -82.2676
      31 -81.6364      32 -81.5754      33 -81.3898      34 -81.6917      35 -81.4882
      36 -81.5656      37 -78.5007      38 -77.4414      39 -78.3517      40 -77.5750
      41 -81.6501      42 -81.2531      43 -82.2359      44 -81.6429      45 -81.4996
      46 -81.5370      47 -81.6970      48 -81.5073      49 -81.6347      50 -82.2104
      51 -81.6438      52 -81.5174      53 -81.4935      54 -81.7009      55 -81.5990
      56 -81.5241      57 -77.9639      58 -77.4966      59 -76.1182      60 -76.9270
      61 -81.7284      62 -81.5601      63 -82.1865      64 -81.6556      65 -81.5994
      66 -81.7320      67 -81.7592      68 -81.6198      69 -81.6498      70 -82.1559
      71 -81.7357      72 -81.5819      73 -81.5968      74 -81.7543      75 -81.6459
      76 -81.7291      77 -78.7724      78 -77.4822      79 -78.4497      80 -77.3570
      81 -52.1909      82 -51.9051      83 -52.3544      84 -52.3203      85 -52.5055
      86 -52.1599      87 -51.9618      88 -51.9295      89 -51.7994      90 -52.2961
      91 -52.0763      92 -51.4224      93 -52.1069      94 -52.2602      95 -52.1583
      96 -52.2910      97 -74.1954      98 -74.2079      99 -74.1803     100 -73.2160
     101 -74.2064     102 -74.2482     103 -74.0277     104 -73.1184     105 -69.3317
     106 -69.6431     107 -69.2851     108 -69.1286     109 -69.9103     110 -69.6733
     111 -69.8282     112 -69.5029     113 -69.4039     114 -68.8879     115 -69.9174
     116 -69.4082     117 -69.8781     118 -69.3721     119 -68.3982     120 -69.2909
     121 -69.4718     122 -69.3637     123 -69.7816     124 -69.7071     125 -69.2427
     126 -69.2460     127 -69.9793     128 -69.5683
```

Here p = −0.474, and C = −0.076 V with a scatter of 0.070 V, so the correction is 0.302 − 0.5965 × (0.526)² + 0.5965 × (−0.474)² − (−0.474)(−0.076) − (−1)(0.012) = +0.247 eV. Charge 0 then relaxes by (−1111.0860 + (0.247)) − (−1111.9981 + (0.000)) = 1.16 eV. At these atoms the electron is spread widely enough to count as a band's, so the defect's own relaxation energy may be larger than this.

The level is the difference of the two formation energies, 6.56 − (6.30) = 0.26 eV above the valence band. At charge +1 a hole is on a host O 2.9 Å away. A carrier spread out at the other charge's atoms, so the marked energies may be only bounds, with no band shape.

| The carrier comes from or goes to the | Zero-phonon line (eV) | Absorption (eV) | Emission (eV) | Width at 300 K (eV) |
|---|---|---|---|---|
| conduction band | 1.91 − 0.26 = 1.66 | 1.66 + 0.67 = 2.33 ± 0.10 | 1.66 − 1.16 = 0.50 ± 0.12 or less |  |
| valence band | 0.26 | 0.26 + 1.16 = 1.42 ± 0.12 or more | 0.26 − 0.67 = −0.41 ± 0.10 (so no light) |  |

### The Br-on-Ca antisite (+1/0)

Among the native defects, the two relaxed states gave these values.

| State | E_defect − E_perfect (eV) | Far atoms' constant (V) | E_corr (eV) | E_f against the pure elements, at E_F = 0 (eV) |
|---|---|---|---|---|
| Br-on-Ca antisite at +1 | 2.427 | 0.007 | 0.307 | 7.90 |
| Br-on-Ca antisite at 0 | 2.125 | 0.000 | 0.000 | 8.44 |

At charge +1, with the atoms of charge 0, VASP ended with these iterations and levels, in eV.

```
       N       E                     dE             d eps       ncg     rms          rms(c)
...
DAV:  26    -0.111333724867E+04    0.28515E-03   -0.16855E-02  2616   0.218E-01    0.595E-01
DAV:  27    -0.111333636177E+04    0.88690E-03   -0.43246E-03  2024   0.138E-01    0.434E-01
DAV:  28    -0.111333607934E+04    0.28243E-03   -0.61441E-03  1976   0.136E-01    0.256E-01
DAV:  29    -0.111333666238E+04   -0.58305E-03   -0.23153E-03  1864   0.127E-01    0.425E-01
DAV:  30    -0.111333601260E+04    0.64979E-03   -0.19648E-03  1840   0.917E-02    0.258E-01
DAV:  31    -0.111333596099E+04    0.51608E-04   -0.15813E-03  1408   0.643E-02
   1 F= -.11133360E+04 E0= -.11133309E+04  d E =-.101987E-01  mag=    55.9999

  free  energy   TOTEN  =     -1113.33596099 eV
  energy  without entropy=    -1113.32576229  energy(sigma->0) =    -1113.33086164

 spin component 1
 k-point     1 :       0.2300   -0.2300    0.2080
  band No.  band energies     occupation
    477      -1.2939      1.00000
    478      -1.2805      1.00000
    479      -1.2560      1.00000
    480      -1.2339      1.00000
    481      -1.2032      0.99761
    482      -1.1700      0.68279
    483      -1.1566      0.31960
    484       0.7147      0.00000
    485       0.7860      0.00000
    486       1.3993      0.00000
    487       1.6663      0.00000
    488       1.7463      0.00000
 spin component 2
 k-point     1 :       0.2300   -0.2300    0.2080
  band No.  band energies     occupation
    421      -1.4295      1.00000
    422      -1.3994      1.00000
    423      -1.3785      1.00000
    424      -1.3211      1.00000
    425      -1.3008      1.00000
    426      -1.2572      1.00000
    427      -0.7913      0.00000
    428       0.8789      0.00000
    429       0.9637      0.00000
    430       0.9763      0.00000
    431       0.9936      0.00000
    432       1.0506      0.00000
```

This single point took 31 min of wall time on 16 CPU cores. Its potentials at the atoms were these, and are compared with those of the old charge's relaxed cell. Its atoms are O 1 to 80, Ca 81 to 95, Ga 96 to 103 and Br 104 to 128.

```
       1 -81.4926       2 -81.4221       3 -82.5347       4 -81.5282       5 -81.4605
       6 -81.5004       7 -81.6120       8 -81.5464       9 -81.5117      10 -82.5084
      11 -81.4956      12 -81.4213      13 -81.5325      14 -81.6069      15 -81.4308
      16 -81.5004      17 -78.2804      18 -77.5130      19 -78.3786      20 -77.3917
      21 -81.5599      22 -81.5605      23 -82.2029      24 -81.5235      25 -81.4352
      26 -81.4051      27 -81.6716      28 -81.5613      29 -81.5156      30 -82.1818
      31 -81.5541      32 -81.4790      33 -81.5470      34 -81.6738      35 -81.4554
      36 -81.4040      37 -78.7102      38 -77.4857      39 -78.7266      40 -79.8954
      41 -81.4964      42 -81.3953      43 -82.3451      44 -81.4532      45 -81.4596
      46 -81.5855      47 -81.6085      48 -81.5355      49 -81.4439      50 -82.3278
      51 -81.4941      52 -81.4413      53 -81.5083      54 -81.6025      55 -81.4089
      56 -81.5942      57 -78.4791      58 -77.4430      59 -78.2365      60 -77.4899
      61 -81.4970      62 -81.4580      63 -82.2317      64 -81.5154      65 -81.4106
      66 -81.5382      67 -81.5572      68 -81.4320      69 -81.5097      70 -82.2343
      71 -81.5006      72 -81.5812      73 -81.4163      74 -81.5542      75 -81.4578
      76 -81.5367      77 -78.3211      78 -77.5458      79 -78.2986      80 -77.4317
      81 -51.9948      82 -52.0733      83 -52.3783      84 -52.6793      85 -52.3384
      86 -52.0134      87 -52.3834      88 -52.1354      89 -52.1309      90 -51.9956
      91 -52.0536      92 -52.0386      93 -52.4384      94 -52.0019      95 -52.0807
      96 -74.0572      97 -74.0255      98 -74.7969      99 -74.0503     100 -74.0676
     101 -74.1588     102 -74.0142     103 -74.2332     104 -72.8057     105 -69.8127
     106 -69.1818     107 -69.1633     108 -69.1429     109 -69.6645     110 -69.6366
     111 -69.7349     112 -70.2176     113 -70.4321     114 -69.2301     115 -70.3000
     116 -70.0718     117 -69.7047     118 -69.5346     119 -69.2115     120 -69.1591
     121 -69.7540     122 -69.4809     123 -69.8453     124 -69.5072     125 -69.1792
     126 -69.4935     127 -69.7665     128 -69.4936
```

Here p = 0.000, and C = 0.146 V with a scatter of 0.105 V, so the correction is 0.000 − 0.5965 × (0.000)² + 0.5965 × (1.000)² − (1.000)(0.146) − (+1)(0.000) = +0.451 eV. Charge +1 then relaxes by (−1113.3309 + (0.451)) − (−1114.0977 + (0.307)) = 0.91 eV.

At charge 0, with the atoms of charge +1, VASP ended with these iterations and levels, in eV.

```
       N       E                     dE             d eps       ncg     rms          rms(c)
DAV:   1    -0.111300266004E+04   -0.11130E+04   -0.13528E-02  1792   0.117E-01    0.107E+00
DAV:   2    -0.111300166642E+04    0.99362E-03   -0.37832E-03  1352   0.935E-02    0.156E+00
DAV:   3    -0.111299982471E+04    0.18417E-02   -0.14430E-03  1312   0.733E-02
   1 F= -.11129998E+04 E0= -.11129945E+04  d E =-.106122E-01  mag=    63.0000

  free  energy   TOTEN  =     -1112.99982471 eV
  energy  without entropy=    -1112.98921250  energy(sigma->0) =    -1112.99451860

 spin component 1
 k-point     1 :       0.2300   -0.2300    0.2080
  band No.  band energies     occupation
    481      -1.2530      1.00000
    482      -1.2338      1.00000
    483      -1.2185      1.00000
    484      -1.2084      1.00000
    485      -1.1058      1.00000
    486      -1.0321      1.00000
    487       1.5402      0.00000
    488       1.6700      0.00000
    489       3.4251      0.00000
    490       3.6671      0.00000
    491       3.9044      0.00000
    492       4.1418      0.00000
 spin component 2
 k-point     1 :       0.2300   -0.2300    0.2080
  band No.  band energies     occupation
    418      -1.4017      1.00000
    419      -1.3646      1.00000
    420      -1.3377      1.00000
    421      -1.3120      1.00000
    422      -1.2028      1.00000
    423       1.2359      0.69796
    424       1.2517      0.27432
    425       1.2714      0.02313
    426       1.2803      0.00438
    427       1.2933      0.00020
    428       1.3671      0.00000
    429       1.3894      0.00000
```

This single point took 188 min of wall time on 16 CPU cores. Its potentials at the atoms were these, and are compared with those of the old charge's relaxed cell. Its atoms are O 1 to 80, Ca 81 to 95, Ga 96 to 103 and Br 104 to 128.

```
       1 -81.3995       2 -81.4812       3 -81.2234       4 -81.3282       5 -81.4145
       6 -81.5443       7 -81.4056       8 -81.5365       9 -81.3088      10 -81.1243
      11 -81.3984      12 -81.4253      13 -81.5173      14 -81.3864      15 -81.3931
      16 -81.5494      17 -78.4413      18 -79.5993      19 -78.5173      20 -77.4672
      21 -81.4378      22 -81.4518      23 -81.7092      24 -81.4286      25 -81.3950
      26 -81.3659      27 -81.5600      28 -81.4476      29 -81.4260      30 -81.6587
      31 -81.4390      32 -81.4265      33 -81.4287      34 -81.5593      35 -81.4196
      36 -81.3652      37 -78.6830      38 -77.4303      39 -78.7562      40 -79.3966
      41 -81.4858      42 -81.4050      43 -81.5417      44 -81.3659      45 -81.4243
      46 -81.5009      47 -81.4206      48 -81.5016      49 -81.3501      50 -81.4782
      51 -81.4876      52 -81.5011      53 -81.4804      54 -81.4122      55 -81.3902
      56 -81.5070      57 -78.5779      58 -77.5249      59 -78.6689      60 -77.4516
      61 -81.5173      62 -81.4035      63 -81.6165      64 -81.4558      65 -81.3955
      66 -81.7109      67 -81.5300      68 -81.5047      69 -81.4464      70 -81.5815
      71 -81.5224      72 -81.4702      73 -81.4925      74 -81.5224      75 -81.4133
      76 -81.7109      77 -78.7346      78 -77.5625      79 -78.4808      80 -77.5352
      81 -52.0678      82 -52.6998      83 -52.6822      84 -52.7138      85 -52.3140
      86 -51.9283      87 -52.2595      88 -52.0018      89 -52.3427      90 -52.1255
      91 -52.5132      92 -52.2866      93 -52.4873      94 -52.0385      95 -52.3337
      96 -74.1150      97 -74.8504      98 -74.7680      99 -74.1368     100 -74.2673
     101 -74.2882     102 -74.2564     103 -74.2973     104 -73.1609     105 -70.1936
     106 -69.2566     107 -69.3336     108 -69.2960     109 -69.7038     110 -69.5327
     111 -69.7058     112 -69.1812     113 -69.7125     114 -69.6622     115 -70.1417
     116 -69.1073     117 -69.7696     118 -69.7081     119 -69.3647     120 -69.2818
     121 -69.7604     122 -69.5305     123 -69.7951     124 -69.6882     125 -69.2978
     126 -69.3823     127 -69.8025     128 -69.5772
```

Here p = −0.474, and C = −0.202 V with a scatter of 0.247 V, so the correction is 0.307 − 0.5965 × (0.526)² + 0.5965 × (−0.474)² − (−0.474)(−0.202) − (−1)(0.007) = +0.187 eV. Charge 0 then relaxes by (−1112.9945 + (0.187)) − (−1114.3996 + (0.000)) = 1.59 eV. At these atoms the electron is spread widely enough to count as a band's, so the defect's own relaxation energy may be larger than this.

The level is the difference of the two formation energies, 8.44 − (7.90) = 0.54 eV above the valence band. A sudden run had partly filled orbitals, so its energies are doubtful, and there is no band shape. No band shape: the two structures differ by up to 1.2 Å, by a rebuilding or a change of site, so absorption and emission needn't belong to one cycle. A carrier spread out at the other charge's atoms, so the marked energies may be only bounds, with no band shape.

| The carrier comes from or goes to the | Zero-phonon line (eV) | Absorption (eV) | Emission (eV) | Width at 300 K (eV) |
|---|---|---|---|---|
| conduction band | 1.91 − 0.54 = 1.37 | 1.37 + 0.91 = 2.28 ± 0.11 | 1.37 − 1.59 = −0.22 ± 0.18 or less (so no light) |  |
| valence band | 0.54 | 0.54 + 1.59 = 2.14 ± 0.18 or more | 0.54 − 0.91 = −0.37 ± 0.11 (so no light) |  |

### The Br-on-Ca antisite (0/−1)

Among the native defects, the two relaxed states gave these values.

| State | E_defect − E_perfect (eV) | Far atoms' constant (V) | E_corr (eV) | E_f against the pure elements, at E_F = 0 (eV) |
|---|---|---|---|---|
| Br-on-Ca antisite at 0 | 2.125 | 0.000 | 0.000 | 8.44 |
| Br-on-Ca antisite at −1 | 2.478 | −0.042 | 0.272 | 10.22 |

At charge 0, with the atoms of charge −1, VASP ended with these iterations and levels, in eV.

```
       N       E                     dE             d eps       ncg     rms          rms(c)
...
DAV:  19    -0.111320423046E+04    0.85925E-02   -0.73359E-02  2712   0.210E-01    0.439E-01
DAV:  20    -0.111320491046E+04   -0.67999E-03   -0.11801E-02  2104   0.265E-01    0.276E-01
DAV:  21    -0.111319850207E+04    0.64084E-02   -0.94340E-03  2616   0.253E-01    0.222E-01
DAV:  22    -0.111319311495E+04    0.53871E-02   -0.96747E-03  2336   0.280E-01    0.170E-01
DAV:  23    -0.111319217882E+04    0.93613E-03   -0.60779E-03  2600   0.184E-01    0.116E-01
DAV:  24    -0.111319205548E+04    0.12334E-03   -0.15999E-03  1704   0.785E-02
   1 F= -.11131921E+04 E0= -.11131916E+04  d E =-.948665E-03  mag=    63.0022

  free  energy   TOTEN  =     -1113.19205548 eV
  energy  without entropy=    -1113.19110681  energy(sigma->0) =    -1113.19158114

 spin component 1
 k-point     1 :       0.2300   -0.2300    0.2080
  band No.  band energies     occupation
    481      -1.3061      1.00000
    482      -1.2803      1.00000
    483      -1.2682      1.00000
    484      -1.2008      1.00000
    485      -1.1724      1.00000
    486      -1.1489      1.00000
    487      -0.5071      0.00000
    488      -0.4695      0.00000
    489       3.5351      0.00000
    490       3.8168      0.00000
    491       4.0036      0.00000
    492       4.2941      0.00000
 spin component 2
 k-point     1 :       0.2300   -0.2300    0.2080
  band No.  band energies     occupation
    418      -1.3348      1.00000
    419      -1.3044      1.00000
    420      -1.2732      1.00000
    421      -1.2256      1.00000
    422      -1.1723      0.99691
    423      -1.1668      0.99058
    424      -1.1019      0.01251
    425       0.6209      0.00000
    426       0.7304      0.00000
    427       0.7501      0.00000
    428       0.8626      0.00000
    429       0.8731      0.00000
```

This single point took 18 min of wall time on 16 CPU cores. Its potentials at the atoms were these, and are compared with those of the old charge's relaxed cell. Its atoms are O 1 to 80, Ca 81 to 95, Ga 96 to 103 and Br 104 to 128.

```
       1 -81.6300       2 -81.4178       3 -82.5919       4 -81.6272       5 -81.5732
       6 -81.5730       7 -81.7783       8 -81.4599       9 -81.6193      10 -82.5870
      11 -81.6319      12 -81.4957      13 -81.4434      14 -81.7804      15 -81.5038
      16 -81.5775      17 -78.2515      18 -78.9418      19 -78.2992      20 -77.3247
      21 -81.6052      22 -81.4290      23 -81.6222      24 -81.4399      25 -81.5100
      26 -81.4529      27 -81.6650      28 -81.5764      29 -81.4353      30 -81.5813
      31 -81.6104      32 -81.5121      33 -81.5599      34 -81.6626      35 -81.5767
      36 -81.4478      37 -78.5277      38 -77.6034      39 -78.5614      40 -78.8732
      41 -81.6602      42 -81.4792      43 -82.4339      44 -81.5421      45 -81.5800
      46 -81.6632      47 -81.6854      48 -81.5629      49 -81.5381      50 -82.4380
      51 -81.6585      52 -81.4350      53 -81.5452      54 -81.6869      55 -81.5223
      56 -81.6591      57 -78.3733      58 -77.3605      59 -78.5106      60 -77.6169
      61 -81.6563      62 -81.4874      63 -82.3217      64 -81.5819      65 -81.5251
      66 -81.6157      67 -81.7415      68 -81.5086      69 -81.5780      70 -82.3165
      71 -81.6601      72 -81.4425      73 -81.4917      74 -81.7350      75 -81.5705
      76 -81.6089      77 -78.5383      78 -77.3741      79 -78.3057      80 -77.4046
      81 -51.9431      82 -52.4757      83 -52.3936      84 -52.4820      85 -52.5600
      86 -51.8484      87 -52.4830      88 -52.1750      89 -52.0844      90 -51.9393
      91 -52.1871      92 -51.9992      93 -52.1977      94 -51.8993      95 -52.0839
      96 -74.0272      97 -74.4658      98 -74.4689      99 -74.1026     100 -74.1790
     101 -74.0880     102 -74.0854     103 -74.0834     104 -71.7231     105 -69.8523
     106 -69.1987     107 -69.0895     108 -69.0941     109 -69.6669     110 -69.4879
     111 -69.6325     112 -70.0947     113 -69.3985     114 -69.5764     115 -69.8635
     116 -69.1378     117 -69.6537     118 -69.5238     119 -69.3378     120 -69.2391
     121 -69.7509     122 -69.5026     123 -69.7026     124 -69.4703     125 -69.1514
     126 -69.1534     127 -69.7008     128 -69.3554
```

Here p = 0.474, and C = 0.078 V with a scatter of 0.059 V, so the correction is 0.272 − 0.5965 × (−0.526)² + 0.5965 × (0.474)² − (0.474)(0.078) − (+1)(−0.042) = +0.246 eV. Charge 0 then relaxes by (−1113.1916 + (0.246)) − (−1114.3996 + (0.000)) = 1.45 eV.

At charge −1, with the atoms of charge 0, VASP ended with these iterations and levels, in eV.

```
       N       E                     dE             d eps       ncg     rms          rms(c)
...
DAV:  17    -0.111213788596E+04    0.40236E-01   -0.80540E-02  2680   0.952E-01    0.313E-01
DAV:  18    -0.111213595663E+04    0.19293E-02   -0.53844E-02  2648   0.468E-01    0.264E-01
DAV:  19    -0.111213587577E+04    0.80860E-04   -0.10066E-02  2712   0.173E-01    0.215E-01
DAV:  20    -0.111213480260E+04    0.10732E-02   -0.31308E-03  2240   0.186E-01    0.110E-01
DAV:  21    -0.111213513647E+04   -0.33387E-03   -0.33160E-03  2440   0.126E-01    0.775E-02
DAV:  22    -0.111213525043E+04   -0.11396E-03   -0.68042E-04  1352   0.607E-02
   1 F= -.11121353E+04 E0= -.11121353E+04  d E =-.385247E-18  mag=    65.9986

  free  energy   TOTEN  =     -1112.13525043 eV
  energy  without entropy=    -1112.13525043  energy(sigma->0) =    -1112.13525043

 spin component 1
 k-point     1 :       0.2300   -0.2300    0.2080
  band No.  band energies     occupation
    483      -1.0272      1.00000
    484      -0.8834      1.00000
    485      -0.6562      1.00000
    486      -0.6095      1.00000
    487      -0.0182      1.00000
    488       2.7264      1.00000
    489       3.6617      0.00000
    490       3.9459      0.00000
    491       4.1366      0.00000
    492       4.3364      0.00000
    493       4.4409      0.00000
    494       4.5543      0.00000
 spin component 2
 k-point     1 :       0.2300   -0.2300    0.2080
  band No.  band energies     occupation
    417      -1.0234      1.00000
    418      -1.0021      1.00000
    419      -0.9765      1.00000
    420      -0.8472      1.00000
    421      -0.5979      1.00000
    422      -0.3550      1.00000
    423       0.5000      0.00000
    424       0.5074      0.00000
    425       0.5149      0.00000
    426       0.5886      0.00000
    427       0.5980      0.00000
    428       0.6041      0.00000
```

This single point took 9 min of wall time on 16 CPU cores. Its potentials at the atoms were these, and are compared with those of the old charge's relaxed cell. Its atoms are O 1 to 80, Ca 81 to 95, Ga 96 to 103 and Br 104 to 128.

```
       1 -81.8099       2 -81.6878       3 -82.7174       4 -81.7697       5 -81.8914
       6 -81.8020       7 -82.1236       8 -81.5749       9 -81.7601      10 -82.6969
      11 -81.8147      12 -81.4818      13 -81.5620      14 -82.1250      15 -81.7781
      16 -81.8070      17 -78.3787      18 -76.5470      19 -78.3506      20 -77.4617
      21 -81.7071      22 -81.5213      23 -82.1194      24 -81.7102      25 -81.7823
      26 -81.3002      27 -81.8948      28 -81.5008      29 -81.7001      30 -82.0823
      31 -81.7153      32 -81.4377      33 -81.4783      34 -81.8931      35 -81.7169
      36 -81.3031      37 -78.2453      38 -77.2522      39 -78.2396      40 -77.6032
      41 -81.9463      42 -81.4518      43 -82.7207      44 -81.9231      45 -81.7225
      46 -81.6230      47 -81.9625      48 -81.5698      49 -81.9121      50 -82.6999
      51 -81.9475      52 -81.7099      53 -81.5441      54 -81.9640      55 -81.8599
      56 -81.6277      57 -78.2718      58 -77.3819      59 -77.9895      60 -77.1625
      61 -82.0023      62 -81.4143      63 -82.6836      64 -81.8726      65 -81.8632
      66 -81.8940      67 -82.0592      68 -81.7506      69 -81.8691      70 -82.6829
      71 -82.0069      72 -81.5479      73 -81.7333      74 -82.0564      75 -81.8888
      76 -81.8938      77 -78.1121      78 -77.4498      79 -78.3522      80 -77.4646
      81 -51.9625      82 -51.6621      83 -51.6889      84 -52.1729      85 -51.9988
      86 -51.8046      87 -51.8190      88 -51.8396      89 -52.1556      90 -52.1490
      91 -51.9312      92 -52.0786      93 -52.1854      94 -52.1158      95 -52.1721
      96 -74.1882      97 -73.6073      98 -73.9558      99 -74.0993     100 -73.9123
     101 -74.1128     102 -74.0873     103 -74.1097     104 -70.0579     105 -69.3691
     106 -68.8522     107 -69.1914     108 -68.9180     109 -69.8976     110 -69.3716
     111 -69.8465     112 -68.6354     113 -69.0000     114 -68.4360     115 -69.8136
     116 -68.9307     117 -69.8837     118 -69.5781     119 -68.9402     120 -69.0414
     121 -69.7292     122 -69.5400     123 -69.9349     124 -69.6072     125 -69.1440
     126 -69.0990     127 -69.9793     128 -69.6396
```

Here p = 0.000, and C = −0.071 V with a scatter of 0.056 V, so the correction is 0.000 − 0.5965 × (0.000)² + 0.5965 × (−1.000)² − (−1.000)(−0.071) − (−1)(0.000) = +0.526 eV. Charge −1 then relaxes by (−1112.1353 + (0.526)) − (−1114.0475 + (0.272)) = 2.17 eV.

The level is the difference of the two formation energies, 10.22 − (8.44) = 1.78 eV above the valence band. Between the two relaxed structures the atoms move by ΔQ = √(Σ m Δr²) = 15.06 amu^½ Å, and the furthest by 0.87 Å. A relaxation energy of 2.17 eV exceeds the gap, so the energies that use it are doubtful. ΔQ counts only the supercell's atoms, so the frequency takes the relaxation energies E′ before any correction, 1.208 eV at charge 0 and 1.912 eV at −1. Taking that one coordinate as harmonic, ħω = ħ√(2E′)/ΔQ is then 6.7 and 8.4 meV. The Huang–Rhys factors, the corrected energies over those, are 217.9 and 258.1. An emission band's width is √(8 ln 2) S_g ħω_g √(coth(ħω_e/2kT)/S_e), where g is the state that it ends in and e the one that it starts from.

| The carrier comes from or goes to the | Zero-phonon line (eV) | Absorption (eV) | Emission (eV) | Width at 300 K (eV) |
|---|---|---|---|---|
| conduction band | 1.91 − 1.78 = 0.14 | 0.14 + 1.45 = 1.59 ± 0.14 | 0.14 − 2.17 = −2.03 ± 0.06 (so no light) |  |
| valence band | 1.78 | 1.78 + 2.17 = 3.94 ± 0.06 | 1.78 − 1.45 = 0.32 ± 0.14 | 0.53 |

### The Ca vacancy (0/−1)

Among the native defects, the two relaxed states gave these values.

| State | E_defect − E_perfect (eV) | Far atoms' constant (V) | E_corr (eV) | E_f against the pure elements, at E_F = 0 (eV) |
|---|---|---|---|---|
| Ca vacancy at 0 | 15.287 | 0.000 | 0.000 | 8.54 |
| Ca vacancy at −1 | 14.816 | 0.082 | 0.396 | 9.62 |

At charge 0, with the atoms of charge −1, VASP ended with these iterations and levels, in eV.

```
       N       E                     dE             d eps       ncg     rms          rms(c)
...
DAV:  20    -0.110069207600E+04    0.30774E-02   -0.57559E-03  2664   0.218E-01    0.218E-01
DAV:  21    -0.110068889300E+04    0.31830E-02   -0.72349E-03  2448   0.264E-01    0.294E-01
DAV:  22    -0.110068769965E+04    0.11933E-02   -0.47086E-03  2656   0.171E-01    0.224E-01
DAV:  23    -0.110068690045E+04    0.79920E-03   -0.17475E-03  1728   0.110E-01    0.121E-01
DAV:  24    -0.110068604351E+04    0.85694E-03   -0.23078E-03  2072   0.132E-01    0.115E-01
DAV:  25    -0.110068586430E+04    0.17921E-03   -0.13898E-03  1792   0.849E-02
   1 F= -.11006859E+04 E0= -.11006836E+04  d E =-.459358E-02  mag=    59.9999

  free  energy   TOTEN  =     -1100.68586430 eV
  energy  without entropy=    -1100.68127072  energy(sigma->0) =    -1100.68356751

 spin component 1
 k-point     1 :       0.2300   -0.2300    0.2080
  band No.  band energies     occupation
    476      -1.4168      1.00000
    477      -1.3939      1.00000
    478      -1.3784      1.00000
    479      -1.3274      1.00000
    480      -1.3112      0.99967
    481      -1.2820      0.91061
    482      -1.2440      0.08972
    483       1.4685      0.00000
    484       1.4719      0.00000
    485       3.5475      0.00000
    486       3.8296      0.00000
    487       3.9831      0.00000
 spin component 2
 k-point     1 :       0.2300   -0.2300    0.2080
  band No.  band energies     occupation
    416      -1.5113      1.00000
    417      -1.4919      1.00000
    418      -1.4529      1.00000
    419      -1.4029      1.00000
    420      -1.3805      1.00000
    421      -1.3448      1.00000
    422      -0.0271      0.00000
    423       0.7281      0.00000
    424       0.7451      0.00000
    425       0.7853      0.00000
    426       0.8208      0.00000
    427       0.8369      0.00000
```

This single point took 12 min of wall time on 16 CPU cores. Its potentials at the atoms were these, and are compared with those of the old charge's relaxed cell. Its atoms are O 1 to 80, Ca 81 to 95, Ga 96 to 103 and Br 104 to 127.

```
       1 -81.7415       2 -81.7085       3 -82.4871       4 -81.6279       5 -81.7023
       6 -81.7395       7 -81.8886       8 -81.6484       9 -81.6165      10 -82.4667
      11 -81.7446      12 -81.6066      13 -81.6324      14 -81.8894      15 -81.5816
      16 -81.7380      17 -78.3813      18 -77.6298      19 -78.3957      20 -77.5192
      21 -81.6754      22 -81.5522      23 -81.4983      24 -81.5499      25 -81.5852
      26 -81.7294      27 -81.7573      28 -81.6619      29 -81.5426      30 -81.5023
      31 -81.6798      32 -81.6518      33 -81.6452      34 -81.7535      35 -81.6384
      36 -81.7286      37 -78.4024      38 -78.2815      39 -78.5406      40 -77.7578
      41 -81.7901      42 -81.5913      43 -82.4213      44 -81.7210      45 -81.6438
      46 -81.8574      47 -81.6357      48 -81.6793      49 -81.7066      50 -82.4082
      51 -81.7880      52 -81.7311      53 -81.6645      54 -81.6337      55 -81.6623
      56 -81.8620      57 -78.3855      58 -77.6735      59 -78.3805      60 -78.8095
      61 -81.7804      62 -81.6359      63 -82.4531      64 -81.6751      65 -81.6684
      66 -81.7661      67 -81.8199      68 -81.6884      69 -81.6664      70 -82.4458
      71 -81.7846      72 -81.5710      73 -81.6712      74 -81.8220      75 -81.6991
      76 -81.7622      77 -78.5242      78 -77.4872      79 -78.4479      80 -77.7008
      81 -52.1028      82 -52.3243      83 -52.2235      84 -52.2389      85 -52.2258
      86 -52.3492      87 -52.3786      88 -52.1806      89 -52.3455      90 -52.0881
      91 -52.3840      92 -52.1691      93 -52.2312      94 -52.0661      95 -52.2481
      96 -74.1916      97 -74.2170      98 -74.2798      99 -74.1980     100 -74.3133
     101 -74.1937     102 -74.2264     103 -74.1713     104 -69.8955     105 -69.5973
     106 -69.3232     107 -69.2319     108 -69.9125     109 -69.5602     110 -69.4699
     111 -69.6264     112 -69.3438     113 -69.2532     114 -69.9276     115 -69.6306
     116 -69.8232     117 -69.7619     118 -70.1775     119 -69.7454     120 -69.6438
     121 -69.5285     122 -69.8139     123 -69.5826     124 -69.3289     125 -69.3000
     126 -69.8164     127 -69.5369
```

Here p = 0.474, and C = 0.099 V with a scatter of 0.086 V, so the correction is 0.396 − 0.5965 × (−0.526)² + 0.5965 × (0.474)² − (0.474)(0.099) − (+1)(0.082) = +0.236 eV. Charge 0 then relaxes by (−1100.6836 + (0.236)) − (−1101.2381 + (0.000)) = 0.79 eV.

At charge −1, with the atoms of charge 0, VASP ended with these iterations and levels, in eV.

```
       N       E                     dE             d eps       ncg     rms          rms(c)
...
DAV:  23    -0.110094607642E+04    0.63815E-02   -0.33972E-02  2624   0.265E-01    0.411E-01
DAV:  24    -0.110095629631E+04   -0.10220E-01   -0.63879E-03  2056   0.154E-01    0.345E-01
DAV:  25    -0.110095703618E+04   -0.73987E-03   -0.13091E-03  1392   0.660E-02    0.592E-01
DAV:  26    -0.110095657403E+04    0.46214E-03   -0.39208E-03  1424   0.104E-01    0.108E-01
DAV:  27    -0.110095770630E+04   -0.11323E-02   -0.15760E-03  1576   0.790E-02    0.520E-02
DAV:  28    -0.110095771919E+04   -0.12889E-04   -0.25681E-04  1088   0.414E-02
   1 F= -.11009577E+04 E0= -.11009575E+04  d E =-.398835E-03  mag=    62.9995

  free  energy   TOTEN  =     -1100.95771919 eV
  energy  without entropy=    -1100.95732036  energy(sigma->0) =    -1100.95751977

 spin component 1
 k-point     1 :       0.2300   -0.2300    0.2080
  band No.  band energies     occupation
    478      -1.0261      1.00000
    479      -0.9409      1.00000
    480      -0.8902      1.00000
    481      -0.8625      1.00000
    482      -0.7646      1.00000
    483       0.6230      0.99514
    484       0.6962      0.00486
    485       3.6039      0.00000
    486       3.9845      0.00000
    487       4.1008      0.00000
    488       4.2060      0.00000
    489       4.3825      0.00000
 spin component 2
 k-point     1 :       0.2300   -0.2300    0.2080
  band No.  band energies     occupation
    415      -1.0162      1.00000
    416      -0.9810      1.00000
    417      -0.9491      1.00000
    418      -0.8164      1.00000
    419      -0.3408      1.00000
    420      -0.3014      1.00000
    421       0.4407      0.00000
    422       0.4776      0.00000
    423       0.5191      0.00000
    424       0.5715      0.00000
    425       0.6721      0.00000
    426       0.8039      0.00000
```

This single point took 16 min of wall time on 16 CPU cores. Its potentials at the atoms were these, and are compared with those of the old charge's relaxed cell. Its atoms are O 1 to 80, Ca 81 to 95, Ga 96 to 103 and Br 104 to 127.

```
       1 -82.0643       2 -81.7440       3 -82.7455       4 -81.7983       5 -82.0334
       6 -82.0089       7 -82.2358       8 -81.8810       9 -81.7877      10 -82.7208
      11 -82.0681      12 -81.6662      13 -81.8635      14 -82.2377      15 -81.8462
      16 -82.0089      17 -78.2291      18 -77.4453      19 -78.4518      20 -77.5983
      21 -81.8110      22 -81.8054      23 -81.4807      24 -81.6687      25 -81.8506
      26 -81.9028      27 -82.0402      28 -81.7180      29 -81.6584      30 -81.4785
      31 -81.8175      32 -81.6677      33 -81.7010      34 -82.0333      35 -81.8518
      36 -81.9082      37 -78.5552      38 -77.0230      39 -78.4616      40 -77.5568
      41 -81.9732      42 -81.6323      43 -82.5238      44 -81.8837      45 -81.8533
      46 -81.9067      47 -81.7595      48 -81.6903      49 -81.8783      50 -82.5125
      51 -81.9756      52 -81.7685      53 -81.6741      54 -81.7582      55 -81.8582
      56 -81.9117      57 -78.1244      58 -77.4732      59 -78.1308      60 -76.9905
      61 -82.1239      62 -81.6404      63 -82.7617      64 -82.0094      65 -81.8624
      66 -81.9434      67 -82.0872      68 -81.7685      69 -82.0008      70 -82.7514
      71 -82.1294      72 -81.8255      73 -81.7505      74 -82.0840      75 -82.0303
      76 -81.9499      77 -78.2794      78 -77.5354      79 -78.0108      80 -77.3563
      81 -52.2525      82 -52.1757      83 -52.1079      84 -52.4180      85 -51.9934
      86 -51.8860      87 -51.9463      88 -51.3887      89 -52.1653      90 -52.0104
      91 -52.0480      92 -52.1652      93 -52.3733      94 -52.2554      95 -52.1563
      96 -74.2216      97 -74.0744      98 -74.2742      99 -73.6746     100 -73.6684
     101 -74.2796     102 -74.0160     103 -74.1270     104 -69.8734     105 -69.7440
     106 -69.2687     107 -69.2617     108 -70.0729     109 -69.6537     110 -69.0843
     111 -69.1114     112 -69.3824     113 -69.1272     114 -70.0148     115 -68.5643
     116 -70.1036     117 -69.4732     118 -69.0881     119 -69.1165     120 -69.1211
     121 -68.7519     122 -69.9284     123 -69.7699     124 -69.1399     125 -69.3111
     126 -69.8932     127 -69.6172
```

Here p = 0.000, and C = −0.072 V with a scatter of 0.085 V, so the correction is 0.000 − 0.5965 × (0.000)² + 0.5965 × (−1.000)² − (−1.000)(−0.072) − (−1)(0.000) = +0.524 eV. Charge −1 then relaxes by (−1100.9575 + (0.524)) − (−1101.7087 + (0.396)) = 0.88 eV. At these atoms the electron is spread widely enough to count as a band's, so the defect's own relaxation energy may be larger than this.

The level is the difference of the two formation energies, 9.62 − (8.54) = 1.08 eV above the valence band. A carrier spread out at the other charge's atoms, so the marked energies may be only bounds, with no band shape.

| The carrier comes from or goes to the | Zero-phonon line (eV) | Absorption (eV) | Emission (eV) | Width at 300 K (eV) |
|---|---|---|---|---|
| conduction band | 1.91 − 1.08 = 0.84 | 0.84 + 0.79 = 1.63 ± 0.10 | 0.84 − 0.88 = −0.04 ± 0.09 or less (so no light) |  |
| valence band | 1.08 | 1.08 + 0.88 = 1.96 ± 0.09 or more | 1.08 − 0.79 = 0.29 ± 0.10 |  |

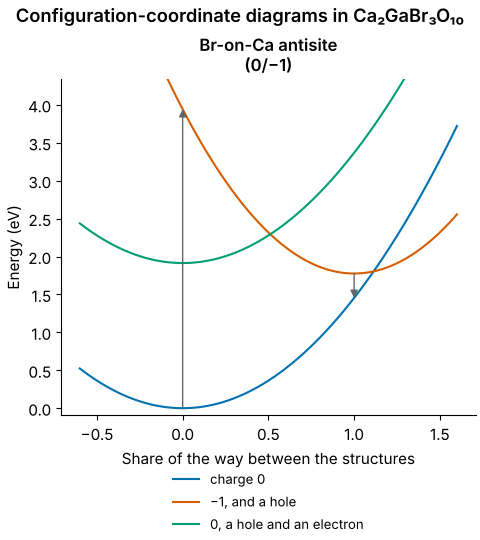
For one transition that has a band shape, each charge state's energy along the straight line between the two relaxed structures, drawn as a parabola through its two calculated points. The arrow up is absorption of an electron from the valence band into the defect, and any arrow down is emission as a hole is caught. The green curve is the blue one raised by the gap.

### Limits

Only two points fix each parabola, so a large change of structure is described roughly. No transition's strength was calculated, nor the rate at which it would pass without light, so these are where bands would lie and not how bright they would be. An absorption above the gap would be hidden by the crystal's own. The error bars leave out the cell's size and the functional.
